# Simulated properties of K3Na7Li8Si6O3F36, polymorph F3

The nominal charges in K3Na7Li8Si6O3F36 are K +1, Na +1, Li +1, Si +4, O -2 and F -1. A structure search gave the polymorphs and their orderings their names. “The learned potential” is the interatomic potential of that search. Our DFT code, like VASP, is a plane-wave DFT code. These logs supplement a report on the compound, whose other calculations supply the inputs that aren't derived here.

F3-1, one ordering of polymorph F3, as relaxed in r²SCAN+rVV10 with no U, in fractional coordinates:
P1; a 7.437, b 10.406, c 10.744, α 116.2, β 96.3, γ 95.4
K 0.487 0.374 0.632
K 0.733 0.752 0.751
K 0.962 0.282 0.689
Na 0.462 0.631 0.372
Na 0.138 0.284 0.279
Na 0.672 0.358 0.066
Na 0.472 0.038 0.720
Na 0.564 0.771 0.125
Na 0.212 0.648 0.853
Na 0.959 0.622 0.305
Li 0.164 0.742 0.143
Li 0.075 0.949 0.070
Li 0.798 0.076 0.335
Li 0.006 0.080 0.873
Li 0.411 0.043 0.205
Li 0.350 0.139 0.984
Li 0.727 0.078 0.065
Li 0.112 0.869 0.630
Si 0.171 0.576 0.555
Si 0.771 0.392 0.385
Si 0.761 0.934 0.520
Si 0.192 0.446 0.036
Si 0.827 0.575 0.963
Si 0.127 0.010 0.414
O 0.028 0.549 0.033
O 0.917 0.015 0.464
O 0.986 0.485 0.429
F 0.367 0.671 0.684
F 0.365 0.350 0.043
F 0.598 0.851 0.577
F 0.328 0.006 0.349
F 0.623 0.614 0.903
F 0.559 0.288 0.328
F 0.736 0.595 0.110
F 0.191 0.191 0.509
F 0.634 0.834 0.357
F 0.258 0.442 0.888
F 0.316 0.476 0.454
F 0.691 0.492 0.304
F 0.347 0.607 0.140
F 0.730 0.396 0.879
F 0.639 0.074 0.562
F 0.702 0.501 0.535
F 0.214 0.700 0.491
F 0.229 0.984 0.548
F 0.252 0.113 0.118
F 0.279 0.835 0.061
F 0.583 0.124 0.948
F 0.901 0.991 0.965
F 0.216 0.015 0.810
F 0.638 0.998 0.172
F 0.879 0.794 0.499
F 0.048 0.284 0.941
F 0.905 0.759 0.041
F 0.031 0.038 0.271
F 0.153 0.469 0.635
F 0.825 0.272 0.219
F 0.081 0.826 0.309
F 0.873 0.020 0.694
F 0.900 0.557 0.814
F 0.831 0.275 0.450
F 0.058 0.700 0.673
F 0.145 0.449 0.188
K has 6 to 10 O/F at 2.56–2.95 Å; Na has 5 to 7 O/F at 2.18–2.57 Å; Li has 4 or 5 O/F at 1.79–2.13 Å (uncounted ones from 2.17); Si has 6 O/F at 1.68–1.78 Å.
By those neighbours, the K polyhedra share corners and edges with one another and form chains; the Na polyhedra share corners and edges with one another and form sheets; the Li polyhedra share corners and edges with one another and form chains; the Si polyhedra share corners with one another and form isolated groups. All the bonds between cations and anions together form a three-dimensional network.

A calculation below may use another cell or other axes, or relax the structure again.

## Charges and bonding of K3Na7Li8Si6O3F36 in polymorph F3

Values are for ordering F3-1 (P1) alone. It stands for 96% of this polymorph's weight at 300 K, which includes any orderings that have no DFT of their own.

Bader's analysis divides space at the surfaces across which the electron density has no gradient, so that each nucleus has a basin. The basins were found in the density of all electrons, rebuilt from the projector-augmented waves, with the weights of Yu and Trinkle in critic2. The smooth valence density was then added up in them, since a grid can't resolve the cusps at the nuclei.

The cell has 63 atoms, and these vectors in Å, which fix the axes x, y and z and all fractional coordinates: a₁ = (7.4370, 0.0029, -0.0018); a₂ = (-0.9834, 10.3589, -0.0020); a₃ = (-1.1806, -4.8785, 9.4996). The density is that of r²SCAN+rVV10 in VASP at 600 eV, on a 3×2×2 mesh of k-points, and is tabulated on a grid of 128×180×180 points.

```
       N       E                     dE             d eps       ncg     rms          rms(c)
DAV:   1    -0.455025477707E+03   -0.45503E+03   -0.99937E+00  5600   0.163E+01    0.527E+00
DAV:   2    -0.454979824427E+03    0.45653E-01   -0.10562E+00  5952   0.696E+00    0.437E+00
DAV:   3    -0.454953655648E+03    0.26169E-01   -0.20300E-01  6608   0.257E+00    0.161E+00
DAV:   4    -0.454950518534E+03    0.31371E-02   -0.29141E-02  6448   0.901E-01    0.420E-01
DAV:   5    -0.454949409728E+03    0.11088E-02   -0.57197E-03  6040   0.381E-01    0.107E-01
DAV:   6    -0.454948905886E+03    0.50384E-03   -0.10097E-03  6568   0.153E-01    0.866E-02
DAV:   7    -0.454948374874E+03    0.53101E-03   -0.43575E-04  6376   0.167E-01    0.342E-02
DAV:   8    -0.454948300095E+03    0.74779E-04   -0.43277E-04  6264   0.106E-01    0.316E-02
DAV:   9    -0.454948282626E+03    0.17469E-04   -0.14951E-04  5232   0.555E-02
   1 F= -.45494828E+03 E0= -.45494828E+03  d E =-.669268E-46
```

This is critic2's table, with the atoms in order of atomic number. Volumes are in bohr³, each of 0.14818 Å³. The last column has the valence electrons in each basin, and the columns cp, ncp and mult, which label the sites, aren't used. Nor are Pop and Lap, the sums of the whole density and its Laplacian, which the cusps spoil.

```
* Integrated atomic properties
# Integrable properties 1 to 4
# Id   cp   ncp   Name  Z   mult     Volume            Pop             Lap          electrons
  1    1    1      Li   3   --   1.92567004E+01  2.09915120E+00 -2.37308467E-02  2.09907212E+00
  2    2    2      Li   3   --   2.09179604E+01  2.08685750E+00 -1.09094866E-02  2.08698965E+00
  3    3    3      Li   3   --   2.06786205E+01  2.09343395E+00 -1.49396695E-02  2.09354389E+00
  4    4    4      Li   3   --   2.03228355E+01  2.09168245E+00 -9.90493592E-02  2.09188643E+00
  5    5    5      Li   3   --   2.07423749E+01  2.08879422E+00  1.69014800E-01  2.08881516E+00
  6    6    6      Li   3   --   2.01658795E+01  2.09787320E+00  9.10624645E-02  2.09711217E+00
  7    7    7      Li   3   --   2.06239064E+01  2.09576372E+00 -3.10728540E-02  2.09508975E+00
  8    8    8      Li   3   --   2.02546960E+01  2.08391351E+00 -1.60277073E-01  2.08426785E+00
  9    9    9      O    8   --   8.76991782E+01  9.65673346E+00 -3.76367362E-01  7.63391625E+00
  10   10   10     O    8   --   8.53398861E+01  9.61789320E+00  1.09522279E-01  7.62227480E+00
  11   11   11     O    8   --   8.52678384E+01  9.64397117E+00  1.17998790E-01  7.60675102E+00
  12   12   12     F    9   --   1.09651502E+02  9.91600463E+00 -2.04199541E-01  7.86230786E+00
  13   13   13     F    9   --   1.02576949E+02  9.89084231E+00  3.80462907E-01  7.87128185E+00
  14   14   14     F    9   --   9.51163241E+01  9.85331225E+00  3.95432072E-01  7.86140948E+00
  15   15   15     F    9   --   1.00909960E+02  9.97703105E+00 -3.37374045E-01  7.87035418E+00
  16   16   16     F    9   --   1.02416760E+02  9.85361623E+00 -2.06260088E-02  7.86431801E+00
  17   17   17     F    9   --   1.04334985E+02  9.85830766E+00  3.61274282E-01  7.86519475E+00
  18   18   18     F    9   --   9.10028643E+01  9.87468030E+00 -7.01825439E-01  7.86646902E+00
  19   19   19     F    9   --   9.72308133E+01  9.83183092E+00  4.10263626E-01  7.85970857E+00
  20   20   20     F    9   --   1.00603481E+02  9.95928117E+00  9.88039723E-02  7.86381640E+00
  21   21   21     F    9   --   1.07024021E+02  9.89987583E+00  4.94176623E-01  7.86624465E+00
  22   22   22     F    9   --   9.03108417E+01  9.85027036E+00  1.14572804E-01  7.86420899E+00
  23   23   23     F    9   --   9.30027645E+01  9.84189573E+00  9.35425459E-01  7.86718949E+00
  24   24   24     F    9   --   9.62945345E+01  9.86778994E+00 -1.97279608E-01  7.87141686E+00
  25   25   25     F    9   --   1.07698193E+02  9.86947087E+00  1.25630587E+00  7.86628373E+00
  26   26   26     F    9   --   1.06205720E+02  9.89091355E+00  2.85235602E-02  7.86644085E+00
  27   27   27     F    9   --   9.27687410E+01  9.89763264E+00  2.85142403E-01  7.86197669E+00
  28   28   28     F    9   --   9.05350958E+01  9.85597507E+00 -1.23084515E+00  7.87218286E+00
  29   29   29     F    9   --   9.78308344E+01  9.85824269E+00 -1.11247330E+00  7.87019888E+00
  30   30   30     F    9   --   1.11686920E+02  9.90086992E+00 -2.76137446E-01  7.89268906E+00
  31   31   31     F    9   --   1.20768760E+02  9.89290168E+00  2.22473921E-01  7.89200370E+00
  32   32   32     F    9   --   1.35045719E+02  9.85393929E+00 -1.16798043E-01  7.88927567E+00
  33   33   33     F    9   --   1.20971479E+02  9.86210752E+00 -1.47887334E-01  7.89432431E+00
  34   34   34     F    9   --   1.26303072E+02  9.90197036E+00  5.61970200E-01  7.89450222E+00
  35   35   35     F    9   --   1.20060862E+02  9.87114035E+00  4.62954811E-01  7.89170559E+00
  36   36   36     F    9   --   8.65611498E+01  9.87451875E+00 -1.62826803E-02  7.87275020E+00
  37   37   37     F    9   --   1.01578771E+02  9.88539600E+00  1.36012316E+00  7.87315607E+00
  38   38   38     F    9   --   9.40023164E+01  9.86715292E+00 -1.36369060E-01  7.87773847E+00
  39   39   39     F    9   --   9.04448667E+01  1.00008975E+01 -1.21841828E+00  7.88211686E+00
  40   40   40     F    9   --   8.32732101E+01  9.84047656E+00 -2.89925455E-01  7.86159580E+00
  41   41   41     F    9   --   9.47438864E+01  9.85236757E+00 -5.46323859E-01  7.88011395E+00
  42   42   42     F    9   --   9.03395681E+01  9.84700355E+00 -1.14214116E-01  7.87000343E+00
  43   43   43     F    9   --   9.64886422E+01  9.86929566E+00  2.17897346E+00  7.87848791E+00
  44   44   44     F    9   --   8.81802142E+01  9.86015169E+00  9.11498382E-01  7.86445949E+00
  45   45   45     F    9   --   9.24047163E+01  9.85249099E+00 -2.54291776E-01  7.87548523E+00
  46   46   46     F    9   --   9.43284549E+01  9.88200217E+00  2.02747877E-01  7.87412244E+00
  47   47   47     F    9   --   9.46972820E+01  9.88531544E+00  2.38186686E+00  7.86932709E+00
  48   48   48     Na   11  --   6.05449028E+01  1.00689856E+01 -9.94939259E-02  6.08425466E+00
  49   49   49     Na   11  --   5.81132604E+01  1.00929502E+01 -2.51105392E-01  6.09744759E+00
  50   50   50     Na   11  --   5.63626849E+01  1.00883404E+01 -1.32425859E+00  6.10121011E+00
  51   51   51     Na   11  --   6.53758491E+01  1.00200887E+01  2.80884999E-02  6.09668041E+00
  52   52   52     Na   11  --   5.55806354E+01  1.00613576E+01 -4.53830017E-01  6.10107508E+00
  53   53   53     Na   11  --   5.76902782E+01  1.00552687E+01 -3.67679198E-02  6.10081706E+00
  54   54   54     Na   11  --   5.19968905E+01  1.01716688E+01  6.96052129E-01  6.10412597E+00
  55   55   55     Si   14  --   1.63133500E+01  1.09124868E+01  2.32863876E+00  6.71494289E-01
  56   56   56     Si   14  --   1.63935817E+01  1.04819875E+01 -1.26572752E-01  6.68247897E-01
  57   57   57     Si   14  --   1.63270896E+01  1.04622644E+01 -9.13947634E-02  6.70600103E-01
  58   58   58     Si   14  --   1.63472705E+01  1.04597004E+01 -3.26522255E+00  6.67454289E-01
  59   59   59     Si   14  --   1.62299418E+01  1.05672894E+01 -5.70571698E-01  6.69813832E-01
  60   60   60     Si   14  --   1.62613322E+01  1.05109279E+01  4.03182894E-01  6.65468415E-01
  61   61   61     K    19  --   1.39544651E+02  1.78052430E+01 -3.25422610E-01  8.08072216E+00
  62   62   62     K    19  --   1.29596099E+02  1.81181690E+01  1.76982147E-01  8.09343943E+00
  63   63   63     K    19  --   1.16834778E+02  1.87172230E+01 -2.98127700E+00  8.10257275E+00
------------------------------------------------------------------------------------------------
  Sum                            4.93817675E+03  5.89896990E+02 -4.44577708E-12  3.94000004E+02
```

critic2 took 16.0 s, reading the grids included, with 16 threads (AMD EPYC).

The basins hold 394.000 of the cell's 394 valence electrons, and fill 731.76 of its 731.76 Å³. An atom's charge is the valence count that the calculation gives it, less the electrons N in its basin. Its radius is that of a sphere of the basin's volume.

| Site | Atoms | Fractional position | Valence | N | Charge (e) | Volume (Å³) | Radius (Å) |
| --- | --- | --- | --- | --- | --- | --- | --- |
| K1 | 1 | 0.487 0.374 0.632 | 9 | 8.081 | +0.919 | 20.68 | 1.70 |
| K2 | 1 | 0.733 0.752 0.751 | 9 | 8.093 | +0.907 | 19.20 | 1.66 |
| K3 | 1 | 0.962 0.282 0.689 | 9 | 8.103 | +0.897 | 17.31 | 1.60 |
| Na1 | 1 | 0.462 0.631 0.372 | 7 | 6.084 | +0.916 | 8.97 | 1.29 |
| Na2 | 1 | 0.138 0.284 0.279 | 7 | 6.097 | +0.903 | 8.61 | 1.27 |
| Na3 | 1 | 0.672 0.358 0.066 | 7 | 6.101 | +0.899 | 8.35 | 1.26 |
| Na4 | 1 | 0.472 0.038 0.720 | 7 | 6.097 | +0.903 | 9.69 | 1.32 |
| Na5 | 1 | 0.564 0.771 0.125 | 7 | 6.101 | +0.899 | 8.24 | 1.25 |
| Na6 | 1 | 0.212 0.648 0.853 | 7 | 6.101 | +0.899 | 8.55 | 1.27 |
| Na7 | 1 | 0.959 0.622 0.305 | 7 | 6.104 | +0.896 | 7.71 | 1.23 |
| Li1 | 1 | 0.164 0.742 0.143 | 3 | 2.099 | +0.901 | 2.85 | 0.88 |
| Li2 | 1 | 0.075 0.949 0.070 | 3 | 2.087 | +0.913 | 3.10 | 0.90 |
| Li3 | 1 | 0.798 0.076 0.335 | 3 | 2.094 | +0.906 | 3.06 | 0.90 |
| Li4 | 1 | 0.006 0.080 0.873 | 3 | 2.092 | +0.908 | 3.01 | 0.90 |
| Li5 | 1 | 0.411 0.043 0.205 | 3 | 2.089 | +0.911 | 3.07 | 0.90 |
| Li6 | 1 | 0.350 0.139 0.984 | 3 | 2.097 | +0.903 | 2.99 | 0.89 |
| Li7 | 1 | 0.727 0.078 0.065 | 3 | 2.095 | +0.905 | 3.06 | 0.90 |
| Li8 | 1 | 0.112 0.869 0.630 | 3 | 2.084 | +0.916 | 3.00 | 0.89 |
| Si1 | 1 | 0.171 0.576 0.555 | 4 | 0.671 | +3.329 | 2.42 | 0.83 |
| Si2 | 1 | 0.771 0.392 0.385 | 4 | 0.668 | +3.332 | 2.43 | 0.83 |
| Si3 | 1 | 0.761 0.934 0.520 | 4 | 0.671 | +3.329 | 2.42 | 0.83 |
| Si4 | 1 | 0.192 0.446 0.036 | 4 | 0.667 | +3.333 | 2.42 | 0.83 |
| Si5 | 1 | 0.827 0.575 0.963 | 4 | 0.670 | +3.330 | 2.41 | 0.83 |
| Si6 | 1 | 0.127 0.010 0.414 | 4 | 0.665 | +3.335 | 2.41 | 0.83 |
| O1 | 1 | 0.028 0.549 0.033 | 6 | 7.634 | -1.634 | 13.00 | 1.46 |
| O2 | 1 | 0.917 0.015 0.464 | 6 | 7.622 | -1.622 | 12.65 | 1.45 |
| O3 | 1 | 0.986 0.485 0.429 | 6 | 7.607 | -1.607 | 12.64 | 1.44 |
| F1 | 1 | 0.367 0.671 0.684 | 7 | 7.862 | -0.862 | 16.25 | 1.57 |
| F2 | 1 | 0.365 0.350 0.043 | 7 | 7.871 | -0.871 | 15.20 | 1.54 |
| F3 | 1 | 0.598 0.851 0.577 | 7 | 7.861 | -0.861 | 14.09 | 1.50 |
| F4 | 1 | 0.328 0.006 0.349 | 7 | 7.870 | -0.870 | 14.95 | 1.53 |
| F5 | 1 | 0.623 0.614 0.903 | 7 | 7.864 | -0.864 | 15.18 | 1.54 |
| F6 | 1 | 0.559 0.288 0.328 | 7 | 7.865 | -0.865 | 15.46 | 1.55 |
| F7 | 1 | 0.736 0.595 0.110 | 7 | 7.867 | -0.867 | 13.49 | 1.48 |
| F8 | 1 | 0.191 0.191 0.509 | 7 | 7.860 | -0.860 | 14.41 | 1.51 |
| F9 | 1 | 0.634 0.834 0.357 | 7 | 7.864 | -0.864 | 14.91 | 1.53 |
| F10 | 1 | 0.258 0.442 0.888 | 7 | 7.866 | -0.866 | 15.86 | 1.56 |
| F11 | 1 | 0.316 0.476 0.454 | 7 | 7.864 | -0.864 | 13.38 | 1.47 |
| F12 | 1 | 0.691 0.492 0.304 | 7 | 7.867 | -0.867 | 13.78 | 1.49 |
| F13 | 1 | 0.347 0.607 0.140 | 7 | 7.871 | -0.871 | 14.27 | 1.50 |
| F14 | 1 | 0.730 0.396 0.879 | 7 | 7.866 | -0.866 | 15.96 | 1.56 |
| F15 | 1 | 0.639 0.074 0.562 | 7 | 7.866 | -0.866 | 15.74 | 1.55 |
| F16 | 1 | 0.702 0.501 0.535 | 7 | 7.862 | -0.862 | 13.75 | 1.49 |
| F17 | 1 | 0.214 0.700 0.491 | 7 | 7.872 | -0.872 | 13.42 | 1.47 |
| F18 | 1 | 0.229 0.984 0.548 | 7 | 7.870 | -0.870 | 14.50 | 1.51 |
| F19 | 1 | 0.252 0.113 0.118 | 7 | 7.893 | -0.893 | 16.55 | 1.58 |
| F20 | 1 | 0.279 0.835 0.061 | 7 | 7.892 | -0.892 | 17.90 | 1.62 |
| F21 | 1 | 0.583 0.124 0.948 | 7 | 7.889 | -0.889 | 20.01 | 1.68 |
| F22 | 1 | 0.901 0.991 0.965 | 7 | 7.894 | -0.894 | 17.93 | 1.62 |
| F23 | 1 | 0.216 0.015 0.810 | 7 | 7.894 | -0.894 | 18.72 | 1.65 |
| F24 | 1 | 0.638 0.998 0.172 | 7 | 7.892 | -0.892 | 17.79 | 1.62 |
| F25 | 1 | 0.879 0.794 0.499 | 7 | 7.873 | -0.873 | 12.83 | 1.45 |
| F26 | 1 | 0.048 0.284 0.941 | 7 | 7.873 | -0.873 | 15.05 | 1.53 |
| F27 | 1 | 0.905 0.759 0.041 | 7 | 7.878 | -0.878 | 13.93 | 1.49 |
| F28 | 1 | 0.031 0.038 0.271 | 7 | 7.882 | -0.882 | 13.40 | 1.47 |
| F29 | 1 | 0.153 0.469 0.635 | 7 | 7.862 | -0.862 | 12.34 | 1.43 |
| F30 | 1 | 0.825 0.272 0.219 | 7 | 7.880 | -0.880 | 14.04 | 1.50 |
| F31 | 1 | 0.081 0.826 0.309 | 7 | 7.870 | -0.870 | 13.39 | 1.47 |
| F32 | 1 | 0.873 0.020 0.694 | 7 | 7.878 | -0.878 | 14.30 | 1.51 |
| F33 | 1 | 0.900 0.557 0.814 | 7 | 7.864 | -0.864 | 13.07 | 1.46 |
| F34 | 1 | 0.831 0.275 0.450 | 7 | 7.875 | -0.875 | 13.69 | 1.48 |
| F35 | 1 | 0.058 0.700 0.673 | 7 | 7.874 | -0.874 | 13.98 | 1.49 |
| F36 | 1 | 0.145 0.449 0.188 | 7 | 7.869 | -0.869 | 14.03 | 1.50 |

For an error bar the charges were found again in r²SCAN with lighter settings: 500 eV, a 2×1×1 mesh, a grid of 108×144×150 points and no rVV10.

```
* Integrated atomic properties
# Integrable properties 1 to 4
# Id   cp   ncp   Name  Z   mult     Volume            Pop             Lap          electrons
  1    1    1      Li   3   --   1.93332058E+01  2.09842518E+00  3.99558606E-02  2.09892873E+00
  2    2    2      Li   3   --   2.10542791E+01  2.08727093E+00  3.85674462E-03  2.08739764E+00
  3    3    3      Li   3   --   2.07845562E+01  2.09437665E+00 -1.54666542E-01  2.09350877E+00
  4    4    4      Li   3   --   2.04100181E+01  2.09092565E+00 -2.08563341E-01  2.09155398E+00
  5    5    5      Li   3   --   2.08836826E+01  2.08819005E+00 -5.08934587E-02  2.08890024E+00
  6    6    6      Li   3   --   2.03812268E+01  2.09712531E+00 -2.65122771E-01  2.09714106E+00
  7    7    7      Li   3   --   2.07550389E+01  2.09435448E+00 -3.05343097E-03  2.09489792E+00
  8    8    8      Li   3   --   2.03707413E+01  2.08445713E+00  7.32776436E-02  2.08461822E+00
  9    9    9      O    8   --   8.77511513E+01  9.86254412E+00  6.73143516E-01  7.63257560E+00
  10   10   10     O    8   --   8.54565928E+01  9.62828181E+00 -8.94363377E-01  7.62097284E+00
  11   11   11     O    8   --   8.53664469E+01  9.58274948E+00 -1.04411349E+00  7.60512983E+00
  12   12   12     F    9   --   1.09594155E+02  9.82498856E+00  1.36473907E-01  7.86306779E+00
  13   13   13     F    9   --   1.02526040E+02  9.82003475E+00  7.70710701E-01  7.87110029E+00
  14   14   14     F    9   --   9.49245368E+01  9.80015964E+00  2.38402614E-01  7.86105737E+00
  15   15   15     F    9   --   1.01046496E+02  9.81596188E+00 -1.00149176E-01  7.87158888E+00
  16   16   16     F    9   --   1.02317044E+02  9.82515043E+00 -3.07909004E-01  7.86482680E+00
  17   17   17     F    9   --   1.04497374E+02  9.83880635E+00  2.86129364E-01  7.86575164E+00
  18   18   18     F    9   --   9.09653990E+01  9.80344871E+00 -1.09599212E-01  7.86681335E+00
  19   19   19     F    9   --   9.68955174E+01  9.79761368E+00  1.52596783E+00  7.85799046E+00
  20   20   20     F    9   --   1.00422916E+02  9.81198980E+00 -7.57866133E-01  7.86360303E+00
  21   21   21     F    9   --   1.06912838E+02  9.88414984E+00 -1.37735268E-01  7.86617333E+00
  22   22   22     F    9   --   9.02470263E+01  9.84702046E+00 -5.94525763E-01  7.86424956E+00
  23   23   23     F    9   --   9.27579554E+01  9.83858699E+00 -9.59373821E-01  7.86604445E+00
  24   24   24     F    9   --   9.62266803E+01  9.82636201E+00  2.07275709E-01  7.87116056E+00
  25   25   25     F    9   --   1.07710977E+02  1.00010562E+01 -1.44704777E+00  7.86514362E+00
  26   26   26     F    9   --   1.06216849E+02  9.84468189E+00 -2.74728674E-01  7.86607337E+00
  27   27   27     F    9   --   9.28110901E+01  9.94065234E+00  3.09180349E-01  7.86178872E+00
  28   28   28     F    9   --   9.04383815E+01  9.88295233E+00 -1.86224791E+00  7.87142824E+00
  29   29   29     F    9   --   9.75437863E+01  9.83192791E+00 -4.20195349E-01  7.87006316E+00
  30   30   30     F    9   --   1.11575361E+02  9.85323851E+00 -5.18100279E-01  7.89301074E+00
  31   31   31     F    9   --   1.20134279E+02  1.00040261E+01 -3.40430234E-01  7.89126595E+00
  32   32   32     F    9   --   1.34637216E+02  1.00242624E+01 -2.58994080E-02  7.88924074E+00
  33   33   33     F    9   --   1.20804375E+02  9.86225275E+00  7.41792218E-01  7.89409649E+00
  34   34   34     F    9   --   1.26296815E+02  9.84473494E+00 -3.22253944E-02  7.89529452E+00
  35   35   35     F    9   --   1.19839758E+02  9.95676143E+00  8.63341768E-01  7.89206580E+00
  36   36   36     F    9   --   8.63505191E+01  9.87044674E+00  4.93875841E-01  7.87189720E+00
  37   37   37     F    9   --   1.01556089E+02  9.96207391E+00 -1.09407479E-02  7.87216519E+00
  38   38   38     F    9   --   9.38289362E+01  9.90437265E+00 -5.56924757E-01  7.87639347E+00
  39   39   39     F    9   --   9.05317742E+01  9.82346501E+00 -3.24296095E+00  7.88302933E+00
  40   40   40     F    9   --   8.31473322E+01  9.79953347E+00 -4.15817353E+00  7.86062118E+00
  41   41   41     F    9   --   9.46163642E+01  1.00143047E+01  3.53835053E-01  7.87988048E+00
  42   42   42     F    9   --   9.02906120E+01  9.87283425E+00  4.73684964E-01  7.86926758E+00
  43   43   43     F    9   --   9.65225985E+01  9.94231510E+00  1.20871012E+00  7.87920714E+00
  44   44   44     F    9   --   8.82088245E+01  9.93969686E+00  1.11603231E+00  7.86431783E+00
  45   45   45     F    9   --   9.21348429E+01  9.84161003E+00 -3.21128774E-01  7.87409640E+00
  46   46   46     F    9   --   9.41329646E+01  9.95943277E+00 -2.08182814E-01  7.87355878E+00
  47   47   47     F    9   --   9.46081851E+01  9.82429503E+00  3.93709333E+00  7.86864836E+00
  48   48   48     Na   11  --   6.07692573E+01  1.04829182E+01  6.26424975E-02  6.08487183E+00
  49   49   49     Na   11  --   5.81893110E+01  1.06463064E+01 -1.09870985E+00  6.09766682E+00
  50   50   50     Na   11  --   5.65195454E+01  9.97668281E+00  1.60407270E+00  6.10204700E+00
  51   51   51     Na   11  --   6.58960584E+01  1.00798050E+01  2.62952864E-01  6.09747036E+00
  52   52   52     Na   11  --   5.56841109E+01  1.02662736E+01  6.08627631E-01  6.10159118E+00
  53   53   53     Na   11  --   5.80565919E+01  1.02064900E+01  1.91823231E+00  6.10184229E+00
  54   54   54     Na   11  --   5.21704978E+01  9.96531752E+00  1.26202994E+00  6.10502545E+00
  55   55   55     Si   14  --   1.63200860E+01  1.05496502E+01  4.90802668E+00  6.72172935E-01
  56   56   56     Si   14  --   1.64133150E+01  1.03920564E+01  4.80523356E-01  6.69446748E-01
  57   57   57     Si   14  --   1.63350662E+01  1.04898697E+01  4.21107827E-01  6.71463593E-01
  58   58   58     Si   14  --   1.63485194E+01  1.04648154E+01 -4.18498285E+00  6.68055005E-01
  59   59   59     Si   14  --   1.62401690E+01  1.03518399E+01 -1.21532092E+00  6.70724187E-01
  60   60   60     Si   14  --   1.62607802E+01  1.03986114E+01  5.15117359E-01  6.66025869E-01
  61   61   61     K    19  --   1.39744462E+02  1.79707252E+01  6.67803596E-01  8.08062325E+00
  62   62   62     K    19  --   1.29930847E+02  1.78141149E+01 -2.28683619E-01  8.09437614E+00
  63   63   63     K    19  --   1.17276908E+02  1.76818790E+01 -6.02601797E-01  8.10483780E+00
  64    --   --    ??   --  --   2.02372488E-01  1.55807218E-04  1.73543821E-01  1.56153532E-04
------------------------------------------------------------------------------------------------
  Sum                            4.93817675E+03  5.89081413E+02  1.51501034E-12  3.94000003E+02
```

critic2 took 7.2 s, reading the grids included, with 16 threads (Intel(R) Xeon(R) Processor).

Then they were found with those settings in the hybrid HSE06.

```
       N       E                     dE             d eps       ncg     rms          rms(c)
DAV:   1    -0.423540396006E+03   -0.42354E+03   -0.34836E+00  1064   0.878E+00    0.318E+00
DAV:   2    -0.423577942145E+03   -0.37546E-01   -0.32496E-01  1360   0.279E+00    0.275E+00
DAV:   3    -0.423571169441E+03    0.67727E-02   -0.24243E-02  1248   0.673E-01    0.213E+00
DAV:   4    -0.423568022142E+03    0.31473E-02   -0.76737E-03   832   0.424E-01    0.162E+00
DAV:   5    -0.423566764500E+03    0.12576E-02   -0.24029E-03   600   0.241E-01    0.124E+00
DAV:   6    -0.423566152094E+03    0.61241E-03   -0.11661E-03   488   0.197E-01    0.937E-01
DAV:   7    -0.423565860786E+03    0.29131E-03   -0.10192E-03   464   0.199E-01    0.709E-01
DAV:   8    -0.423565745384E+03    0.11540E-03   -0.91741E-04   464   0.182E-01    0.536E-01
DAV:   9    -0.423565725683E+03    0.19701E-04   -0.80534E-04   488   0.173E-01    0.406E-01
DAV:  10    -0.423565748980E+03   -0.23297E-04   -0.67643E-04   488   0.153E-01    0.308E-01
DAV:  11    -0.423565785834E+03   -0.36855E-04   -0.52428E-04   464   0.139E-01    0.235E-01
DAV:  12    -0.423565821993E+03   -0.36158E-04   -0.40429E-04   464   0.119E-01    0.179E-01
DAV:  13    -0.423565852277E+03   -0.30285E-04   -0.29896E-04   464   0.105E-01    0.138E-01
DAV:  14    -0.423565875199E+03   -0.22921E-04   -0.21761E-04   464   0.878E-02
   1 F= -.42356588E+03 E0= -.42356588E+03  d E =-.302485E-12
```

```
* Integrated atomic properties
# Integrable properties 1 to 4
# Id   cp   ncp   Name  Z   mult     Volume            Pop             Lap          electrons
  1    1    1      Li   3   --   1.94845414E+01  2.10042467E+00  4.13977548E-02  2.10088447E+00
  2    2    2      Li   3   --   2.12011907E+01  2.08880902E+00 -2.17143992E-04  2.08891490E+00
  3    3    3      Li   3   --   2.09662604E+01  2.09615839E+00 -1.61638342E-01  2.09525697E+00
  4    4    4      Li   3   --   2.05474307E+01  2.09273519E+00 -2.39726129E-01  2.09331658E+00
  5    5    5      Li   3   --   2.10284252E+01  2.08982783E+00 -4.94482932E-02  2.09049996E+00
  6    6    6      Li   3   --   2.05211345E+01  2.09903402E+00 -2.68290596E-01  2.09901251E+00
  7    7    7      Li   3   --   2.08870461E+01  2.09642753E+00  5.72912749E-03  2.09691812E+00
  8    8    8      Li   3   --   2.04956912E+01  2.08517280E+00  8.89846388E-02  2.08533516E+00
  9    9    9      O    8   --   8.75037392E+01  9.85269026E+00  7.15629867E-01  7.62290112E+00
  10   10   10     O    8   --   8.51804896E+01  9.61821908E+00 -8.39614241E-01  7.61088808E+00
  11   11   11     O    8   --   8.50988721E+01  9.57264127E+00 -1.05837468E+00  7.59511897E+00
  12   12   12     F    9   --   1.09607212E+02  9.82401120E+00  2.03040210E-01  7.86222743E+00
  13   13   13     F    9   --   1.02417457E+02  9.81754750E+00  7.65539350E-01  7.86871600E+00
  14   14   14     F    9   --   9.47765934E+01  9.79833174E+00  2.47844149E-01  7.85923965E+00
  15   15   15     F    9   --   1.01030948E+02  9.81365928E+00 -9.21937938E-02  7.86918204E+00
  16   16   16     F    9   --   1.02244893E+02  9.82380138E+00 -2.94230760E-01  7.86358223E+00
  17   17   17     F    9   --   1.04538559E+02  9.83736940E+00  3.03703666E-01  7.86437167E+00
  18   18   18     F    9   --   9.08849682E+01  9.80148559E+00 -1.15168035E-01  7.86488487E+00
  19   19   19     F    9   --   9.67781532E+01  9.79665704E+00  1.63631825E+00  7.85698024E+00
  20   20   20     F    9   --   1.00389754E+02  9.81018384E+00 -7.31126817E-01  7.86181191E+00
  21   21   21     F    9   --   1.06968809E+02  9.88299625E+00 -5.79397423E-02  7.86516232E+00
  22   22   22     F    9   --   9.01289353E+01  9.84502392E+00 -5.69558252E-01  7.86234989E+00
  23   23   23     F    9   --   9.26125565E+01  9.83650505E+00 -9.80052112E-01  7.86405918E+00
  24   24   24     F    9   --   9.61004918E+01  9.82418388E+00  1.57505467E-01  7.86904567E+00
  25   25   25     F    9   --   1.07686204E+02  9.99946230E+00 -1.43559055E+00  7.86372100E+00
  26   26   26     F    9   --   1.06099353E+02  9.84319320E+00 -2.59936165E-01  7.86453185E+00
  27   27   27     F    9   --   9.27883378E+01  9.93968554E+00  2.20799057E-01  7.86092783E+00
  28   28   28     F    9   --   9.03564884E+01  9.88085249E+00 -1.87796485E+00  7.86936922E+00
  29   29   29     F    9   --   9.74143374E+01  9.82956067E+00 -4.20493060E-01  7.86759563E+00
  30   30   30     F    9   --   1.11216684E+02  9.85151180E+00 -5.00547820E-01  7.89123737E+00
  31   31   31     F    9   --   1.20012930E+02  1.00033932E+01 -3.49194845E-01  7.89070166E+00
  32   32   32     F    9   --   1.34320514E+02  1.00235106E+01 -2.97582662E-02  7.88856770E+00
  33   33   33     F    9   --   1.20445559E+02  9.86151836E+00  7.56498021E-01  7.89329273E+00
  34   34   34     F    9   --   1.26096596E+02  9.84397058E+00 -4.15467725E-02  7.89450488E+00
  35   35   35     F    9   --   1.19525481E+02  9.95503763E+00  8.93566615E-01  7.89034961E+00
  36   36   36     F    9   --   8.63109234E+01  9.86842338E+00  4.53485863E-01  7.86984929E+00
  37   37   37     F    9   --   1.01536713E+02  9.95992641E+00 -8.44806036E-03  7.87015129E+00
  38   38   38     F    9   --   9.37708917E+01  9.90251427E+00 -5.43814412E-01  7.87452573E+00
  39   39   39     F    9   --   9.04320224E+01  9.82096614E+00 -3.25446758E+00  7.88043261E+00
  40   40   40     F    9   --   8.30549098E+01  9.79813171E+00 -4.15220726E+00  7.85923583E+00
  41   41   41     F    9   --   9.45465018E+01  1.00122356E+01  3.28663541E-01  7.87791149E+00
  42   42   42     F    9   --   9.02153025E+01  9.87008580E+00  4.53177105E-01  7.86647293E+00
  43   43   43     F    9   --   9.64260656E+01  9.94054495E+00  1.15487006E+00  7.87743080E+00
  44   44   44     F    9   --   8.81624644E+01  9.93848808E+00  1.18052856E+00  7.86320675E+00
  45   45   45     F    9   --   9.20476758E+01  9.83982062E+00 -3.38993128E-01  7.87231449E+00
  46   46   46     F    9   --   9.40931146E+01  9.95759321E+00 -2.66828865E-01  7.87183417E+00
  47   47   47     F    9   --   9.45182128E+01  9.82256130E+00  3.90602902E+00  7.86698665E+00
  48   48   48     Na   11  --   6.10600994E+01  1.04817859E+01  9.83511664E-02  6.08401598E+00
  49   49   49     Na   11  --   5.84648790E+01  1.06453830E+01 -1.22081576E+00  6.09687659E+00
  50   50   50     Na   11  --   5.67356328E+01  9.97553576E+00  1.56847224E+00  6.10103745E+00
  51   51   51     Na   11  --   6.62845661E+01  1.00792866E+01  2.49488616E-01  6.09701002E+00
  52   52   52     Na   11  --   5.58326176E+01  1.02651778E+01  6.14467424E-01  6.10058258E+00
  53   53   53     Na   11  --   5.82720905E+01  1.02053624E+01  1.81407013E+00  6.10085729E+00
  54   54   54     Na   11  --   5.23356837E+01  9.96417226E+00  1.23832353E+00  6.10400595E+00
  55   55   55     Si   14  --   1.64701243E+01  1.05661968E+01  4.97446657E+00  6.88125959E-01
  56   56   56     Si   14  --   1.65626325E+01  1.04084928E+01  5.02803267E-01  6.85296662E-01
  57   57   57     Si   14  --   1.64844048E+01  1.05064137E+01  4.19896066E-01  6.87392527E-01
  58   58   58     Si   14  --   1.64963822E+01  1.04812567E+01 -4.18233674E+00  6.83900182E-01
  59   59   59     Si   14  --   1.63880923E+01  1.03684606E+01 -1.16170012E+00  6.86742144E-01
  60   60   60     Si   14  --   1.64075072E+01  1.04150093E+01  5.78633843E-01  6.81791932E-01
  61   61   61     K    19  --   1.40123212E+02  1.79663582E+01  5.95979875E-01  8.07686567E+00
  62   62   62     K    19  --   1.30225120E+02  1.78091728E+01 -2.21306347E-01  8.08989549E+00
  63   63   63     K    19  --   1.17353494E+02  1.76763309E+01 -6.04129971E-01  8.09964947E+00
  64    --   --    ??   --  --   2.08770886E-01  1.44269338E-04  1.59396453E-01  1.45844302E-04
------------------------------------------------------------------------------------------------
  Sum                            4.93817675E+03  5.89081424E+02  6.62053745E-13  3.94000003E+02
```

The error bar is the root of the sum of the squares of the two changes in each element's mean. It covers the settings and the choice between these two functionals, and not the choice of how to divide space.

| Element | First run (e) | Lighter settings (e) | HSE06 (e) | ± |
| --- | --- | --- | --- | --- |
| K | +0.908 | +0.907 | +0.911 | 0.005 |
| Na | +0.902 | +0.901 | +0.902 | 0.001 |
| Li | +0.908 | +0.908 | +0.906 | 0.002 |
| Si | +3.331 | +3.330 | +3.314 | 0.016 |
| O | -1.621 | -1.620 | -1.610 | 0.010 |
| F | -0.873 | -0.873 | -0.871 | 0.002 |

Hirshfeld's rule divides space otherwise. It shares the density at each point among the atoms in proportion to their free, neutral densities, and usually gives smaller charges. Here it was applied to the smooth valence density of the first run.

```
* Integrated atomic properties
# Integrable properties 1 to 4
# Id   cp   ncp   Name  Z   mult     Volume            Pop             Lap          electrons
  1    1    1      Li   3   --   6.89362781E+01  2.82466398E+00  2.87900212E+00  2.79895996E+00
  2    2    2      Li   3   --   7.96834393E+01  2.79118653E+00  2.82337999E+00  2.77853637E+00
  3    3    3      Li   3   --   7.47175248E+01  2.80732685E+00  2.76205188E+00  2.78515153E+00
  4    4    4      Li   3   --   8.69096880E+01  2.78559644E+00  2.70797437E+00  2.77130861E+00
  5    5    5      Li   3   --   8.42387530E+01  2.78986987E+00  2.82809880E+00  2.77627374E+00
  6    6    6      Li   3   --   8.96814776E+01  2.78328758E+00  2.71435810E+00  2.76666380E+00
  7    7    7      Li   3   --   8.96653032E+01  2.77698003E+00  2.66630932E+00  2.76189862E+00
  8    8    8      Li   3   --   7.57925440E+01  2.81137885E+00  3.00172990E+00  2.79170900E+00
  9    9    9      O    8   --   5.06085906E+01  8.33898510E+00 -2.94929755E+00  6.30527515E+00
  10   10   10     O    8   --   5.08091822E+01  8.32098884E+00 -2.89141560E+00  6.31443425E+00
  11   11   11     O    8   --   5.12725115E+01  8.35460239E+00 -2.87635213E+00  6.30345641E+00
  12   12   12     F    9   --   6.45420287E+01  9.25124807E+00 -2.48521338E+00  7.19391085E+00
  13   13   13     F    9   --   6.06567726E+01  9.17545383E+00 -2.63501583E+00  7.15246941E+00
  14   14   14     F    9   --   6.08080274E+01  9.17933538E+00 -2.49182919E+00  7.18322637E+00
  15   15   15     F    9   --   6.12335190E+01  9.25871075E+00 -2.64641195E+00  7.14904786E+00
  16   16   16     F    9   --   6.33977164E+01  9.17591309E+00 -2.51126162E+00  7.18249948E+00
  17   17   17     F    9   --   6.24951967E+01  9.14466178E+00 -2.64453190E+00  7.14708290E+00
  18   18   18     F    9   --   5.89104929E+01  9.16857342E+00 -2.58776120E+00  7.15551448E+00
  19   19   19     F    9   --   6.12383274E+01  9.14826645E+00 -2.53295375E+00  7.17054762E+00
  20   20   20     F    9   --   6.13824298E+01  9.24567042E+00 -2.63656690E+00  7.14487964E+00
  21   21   21     F    9   --   6.43294230E+01  9.20150264E+00 -2.56606789E+00  7.16283364E+00
  22   22   22     F    9   --   5.96371610E+01  9.15840710E+00 -2.52607706E+00  7.16729634E+00
  23   23   23     F    9   --   5.93187756E+01  9.14419081E+00 -2.56267616E+00  7.16493187E+00
  24   24   24     F    9   --   5.94570761E+01  9.15295819E+00 -2.67054491E+00  7.15362437E+00
  25   25   25     F    9   --   6.45170614E+01  9.17871493E+00 -2.54106401E+00  7.17074835E+00
  26   26   26     F    9   --   6.45992445E+01  9.19081189E+00 -2.56440223E+00  7.16144483E+00
  27   27   27     F    9   --   6.13592312E+01  9.21879704E+00 -2.51249780E+00  7.17740595E+00
  28   28   28     F    9   --   5.81467703E+01  9.14073256E+00 -2.63288494E+00  7.15348250E+00
  29   29   29     F    9   --   5.96674042E+01  9.14292734E+00 -2.63306055E+00  7.15083824E+00
  30   30   30     F    9   --   6.44169828E+01  9.32040610E+00 -2.14055806E+00  7.31966647E+00
  31   31   31     F    9   --   6.55847062E+01  9.30290907E+00 -2.20789767E+00  7.30709848E+00
  32   32   32     F    9   --   6.89670638E+01  9.29063203E+00 -2.05556014E+00  7.33103723E+00
  33   33   33     F    9   --   6.70689310E+01  9.29220965E+00 -2.10981135E+00  7.33208517E+00
  34   34   34     F    9   --   6.75723743E+01  9.32899292E+00 -2.11234692E+00  7.32837630E+00
  35   35   35     F    9   --   6.59434098E+01  9.29561911E+00 -2.10215606E+00  7.32397862E+00
  36   36   36     F    9   --   5.67871165E+01  9.15601952E+00 -2.64502597E+00  7.15058467E+00
  37   37   37     F    9   --   6.02369698E+01  9.16116344E+00 -2.69324080E+00  7.14602693E+00
  38   38   38     F    9   --   5.80376230E+01  9.11963021E+00 -2.80008836E+00  7.12701697E+00
  39   39   39     F    9   --   5.60752675E+01  9.25107062E+00 -2.83657648E+00  7.13140492E+00
  40   40   40     F    9   --   5.75007984E+01  9.15724232E+00 -2.50845163E+00  7.17287693E+00
  41   41   41     F    9   --   5.76020917E+01  9.12211420E+00 -2.73638878E+00  7.14792569E+00
  42   42   42     F    9   --   5.67376910E+01  9.13052761E+00 -2.64260012E+00  7.15120924E+00
  43   43   43     F    9   --   5.86677399E+01  9.14621804E+00 -2.71096894E+00  7.15360292E+00
  44   44   44     F    9   --   5.90172204E+01  9.16108113E+00 -2.57340806E+00  7.16004188E+00
  45   45   45     F    9   --   5.86186362E+01  9.14008511E+00 -2.62753978E+00  7.16036551E+00
  46   46   46     F    9   --   5.91895894E+01  9.16892161E+00 -2.63715414E+00  7.15771673E+00
  47   47   47     F    9   --   5.88940921E+01  9.16735590E+00 -2.64534100E+00  7.14609472E+00
  48   48   48     Na   11  --   1.17928604E+02  1.06743127E+01  2.52240379E+00  6.68778873E+00
  49   49   49     Na   11  --   1.08608188E+02  1.06884045E+01  2.26977183E+00  6.69450961E+00
  50   50   50     Na   11  --   1.14500727E+02  1.06783533E+01  2.29425190E+00  6.69233875E+00
  51   51   51     Na   11  --   1.34813056E+02  1.05708282E+01  2.08239240E+00  6.65133581E+00
  52   52   52     Na   11  --   1.13699118E+02  1.06511549E+01  2.29012237E+00  6.69425903E+00
  53   53   53     Na   11  --   1.14031650E+02  1.06452625E+01  2.20653816E+00  6.69132628E+00
  54   54   54     Na   11  --   9.69073364E+01  1.08008577E+01  2.43523230E+00  6.73105988E+00
  55   55   55     Si   14  --   9.63074037E+01  1.37845265E+01  9.00714530E+00  3.58603210E+00
  56   56   56     Si   14  --   9.90650341E+01  1.33337302E+01  8.90921969E+00  3.56135431E+00
  57   57   57     Si   14  --   9.87106850E+01  1.33166922E+01  8.89480983E+00  3.56865825E+00
  58   58   58     Si   14  --   1.01229321E+02  1.33014918E+01  8.85675535E+00  3.55232193E+00
  59   59   59     Si   14  --   9.74545478E+01  1.34395450E+01  8.93492697E+00  3.58543690E+00
  60   60   60     Si   14  --   9.92248498E+01  1.33485369E+01  8.86839787E+00  3.54932093E+00
  61   61   61     K    19  --   1.93578660E+02  1.83491833E+01  2.61980634E+00  8.61905695E+00
  62   62   62     K    19  --   1.80719857E+02  1.86530993E+01  2.59780547E+00  8.62651692E+00
  63   63   63     K    19  --   1.66467454E+02  1.92870702E+01  2.71051675E+00  8.66612579E+00
------------------------------------------------------------------------------------------------
  Sum                            4.93817675E+03  5.89896990E+02  5.34630118E-11  3.94000004E+02
```

critic2 took 51.6 s, reading the grids included, with 16 threads (AMD EPYC).

| Element | Valence | Mean N | Hirshfeld charge (e) | Bader charge (e) |
| --- | --- | --- | --- | --- |
| K | 9 | 8.637 | +0.363 | +0.908 |
| Na | 7 | 6.692 | +0.308 | +0.902 |
| Li | 3 | 2.779 | +0.221 | +0.908 |
| Si | 4 | 3.567 | +0.433 | +3.331 |
| O | 6 | 6.308 | -0.308 | -1.621 |
| F | 7 | 7.186 | -0.186 | -0.873 |

The nominal charges are oxidation states that were assumed with the composition, and not calculated, so they need not be this structure's. Against them the mean Bader charges are K +0.91 for +1 (91%), Na +0.90 for +1 (90%), Li +0.91 for +1 (91%), Si +3.33 for +4 (83%), O -1.62 for -2 (81%) and F -0.87 for -1 (87%).

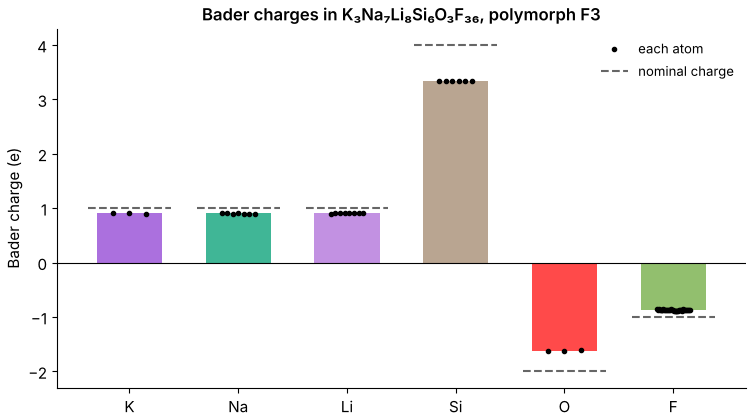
The Bader charge of each atom (dots) and each element's mean (bars), with the assumed nominal charges (dashed).

Neighbours are pairs with no third atom in the sphere that they span, and within 1.2 times either atom's nearest distance, with each distance scaled by the two covalent radii. A contact with under a fifth of the density of the densest one between the same elements is left out, as is one whose line dips twice. Along each pair's straight line the density of all electrons was interpolated, and its least value found. That lies close to the bond critical point of an unbent bond. It is low where closed shells touch, and higher where electrons are shared. Its place divides the distance into two radii.

| Pair | Distance (Å) | In the cell | Least density (e/Å³) | First radius (Å) | Second radius (Å) |
| --- | --- | --- | --- | --- | --- |
| Si1–O3 | 1.682 | 1 | 0.928 | 0.69 | 0.99 |
| Si3–O2 | 1.688 | 1 | 0.919 | 0.69 | 1.00 |
| Si2–O3 | 1.690 | 1 | 0.911 | 0.69 | 1.00 |
| Si4–O1 | 1.696 | 1 | 0.889 | 0.70 | 1.00 |
| Si5–O1 | 1.698 | 1 | 0.884 | 0.70 | 1.00 |
| Si6–O2 | 1.703 | 1 | 0.884 | 0.70 | 1.00 |
| Si2–F16 | 1.680 | 1 | 0.818 | 0.69 | 0.99 |
| Si6–F8 | 1.682 | 1 | 0.818 | 0.69 | 0.99 |
| Si1–F29 | 1.690 | 1 | 0.797 | 0.69 | 1.00 |
| Si5–F33 | 1.690 | 1 | 0.802 | 0.69 | 1.00 |
| Si3–F9 | 1.698 | 1 | 0.780 | 0.70 | 1.00 |
| Si6–F18 | 1.698 | 1 | 0.772 | 0.70 | 1.00 |
| Si4–F36 | 1.701 | 1 | 0.779 | 0.70 | 1.00 |
| Si4–F10 | 1.701 | 1 | 0.779 | 0.70 | 1.00 |
| Si3–F15 | 1.705 | 1 | 0.770 | 0.70 | 1.01 |
| Si1–F11 | 1.706 | 1 | 0.765 | 0.70 | 1.01 |
| Si2–F6 | 1.708 | 1 | 0.774 | 0.70 | 1.01 |
| Si3–F25 | 1.708 | 1 | 0.758 | 0.70 | 1.01 |
| Si2–F34 | 1.710 | 1 | 0.749 | 0.70 | 1.01 |
| Si6–F4 | 1.710 | 1 | 0.761 | 0.70 | 1.01 |
| Si4–F26 | 1.711 | 1 | 0.746 | 0.70 | 1.01 |
| Si5–F14 | 1.713 | 1 | 0.752 | 0.70 | 1.01 |
| Si6–F31 | 1.715 | 1 | 0.733 | 0.70 | 1.01 |
| Si5–F7 | 1.718 | 1 | 0.741 | 0.70 | 1.01 |
| Si5–F27 | 1.720 | 1 | 0.735 | 0.71 | 1.01 |
| Si1–F35 | 1.724 | 1 | 0.725 | 0.71 | 1.02 |
| Si4–F2 | 1.724 | 1 | 0.727 | 0.71 | 1.02 |
| Si1–F17 | 1.727 | 1 | 0.720 | 0.71 | 1.02 |
| Si2–F12 | 1.736 | 1 | 0.699 | 0.71 | 1.02 |
| Si5–F5 | 1.740 | 1 | 0.702 | 0.71 | 1.03 |
| Si3–F32 | 1.742 | 1 | 0.682 | 0.71 | 1.03 |
| Si3–F3 | 1.744 | 1 | 0.694 | 0.72 | 1.03 |
| Si4–F13 | 1.754 | 1 | 0.666 | 0.72 | 1.03 |
| Si1–F1 | 1.762 | 1 | 0.666 | 0.72 | 1.04 |
| Si6–F28 | 1.766 | 1 | 0.644 | 0.72 | 1.04 |
| Si2–F30 | 1.782 | 1 | 0.617 | 0.73 | 1.05 |
| Li1–O1 | 1.924 | 1 | 0.217 | 0.71 | 1.21 |
| Li3–O2 | 1.927 | 1 | 0.215 | 0.71 | 1.21 |
| Li6–F19 | 1.789 | 1 | 0.265 | 0.70 | 1.09 |
| Li1–F20 | 1.793 | 1 | 0.268 | 0.70 | 1.09 |
| Li3–F24 | 1.798 | 1 | 0.260 | 0.70 | 1.10 |
| Li4–F22 | 1.809 | 1 | 0.251 | 0.71 | 1.10 |
| Li1–F31 | 1.812 | 1 | 0.238 | 0.71 | 1.11 |
| Li6–F21 | 1.821 | 1 | 0.244 | 0.71 | 1.11 |
| Li7–F22 | 1.821 | 1 | 0.239 | 0.71 | 1.11 |
| Li5–F24 | 1.826 | 1 | 0.237 | 0.71 | 1.11 |
| Li7–F21 | 1.827 | 1 | 0.236 | 0.71 | 1.11 |
| Li5–F19 | 1.828 | 1 | 0.237 | 0.71 | 1.12 |
| Li7–F24 | 1.834 | 1 | 0.230 | 0.72 | 1.12 |
| Li6–F23 | 1.836 | 1 | 0.230 | 0.72 | 1.12 |
| Li2–F22 | 1.839 | 1 | 0.228 | 0.70 | 1.14 |
| Li4–F23 | 1.843 | 1 | 0.228 | 0.70 | 1.14 |
| Li3–F34 | 1.856 | 1 | 0.207 | 0.72 | 1.13 |
| Li4–F32 | 1.867 | 1 | 0.188 | 0.73 | 1.14 |
| Li8–F23 | 1.870 | 1 | 0.209 | 0.71 | 1.16 |
| Li2–F19 | 1.886 | 1 | 0.199 | 0.72 | 1.17 |
| Li4–F26 | 1.893 | 1 | 0.178 | 0.74 | 1.15 |
| Li5–F4 | 1.906 | 1 | 0.174 | 0.74 | 1.16 |
| Li3–F28 | 1.944 | 1 | 0.162 | 0.74 | 1.21 |
| Li8–F25 | 1.962 | 1 | 0.153 | 0.75 | 1.22 |
| Li7–F30 | 1.964 | 1 | 0.146 | 0.77 | 1.20 |
| Li8–F18 | 1.971 | 1 | 0.146 | 0.75 | 1.22 |
| Li6–F2 | 1.983 | 1 | 0.139 | 0.77 | 1.21 |
| Li2–F20 | 1.999 | 1 | 0.145 | 0.76 | 1.24 |
| Li8–F35 | 2.015 | 1 | 0.132 | 0.77 | 1.25 |
| Li2–F28 | 2.017 | 1 | 0.125 | 0.77 | 1.25 |
| Li8–F17 | 2.020 | 1 | 0.130 | 0.77 | 1.25 |
| Li1–F13 | 2.038 | 1 | 0.126 | 0.77 | 1.26 |
| Li5–F20 | 2.085 | 1 | 0.110 | 0.79 | 1.29 |
| Li2–F27 | 2.127 | 1 | 0.087 | 0.83 | 1.30 |
| Li1–F27 | 2.173 | 1 | 0.088 | 0.83 | 1.35 |
| Na3–F21 | 2.180 | 1 | 0.182 | 1.00 | 1.18 |
| Na2–F19 | 2.182 | 1 | 0.178 | 1.00 | 1.18 |
| Na6–F20 | 2.184 | 1 | 0.180 | 1.00 | 1.18 |
| Na5–F24 | 2.185 | 1 | 0.176 | 1.01 | 1.18 |
| Na7–F31 | 2.215 | 1 | 0.150 | 1.02 | 1.20 |
| Na2–F11 | 2.217 | 1 | 0.157 | 1.02 | 1.20 |
| Na6–F29 | 2.217 | 1 | 0.160 | 1.02 | 1.20 |
| Na4–F21 | 2.224 | 1 | 0.160 | 1.02 | 1.20 |
| Na4–F3 | 2.241 | 1 | 0.148 | 1.03 | 1.21 |
| Na3–F2 | 2.257 | 1 | 0.134 | 1.04 | 1.22 |
| Na5–F9 | 2.259 | 1 | 0.131 | 1.04 | 1.22 |
| Na7–F25 | 2.260 | 1 | 0.133 | 1.04 | 1.22 |
| Na4–F23 | 2.270 | 1 | 0.142 | 1.04 | 1.23 |
| Na4–F18 | 2.271 | 1 | 0.128 | 1.04 | 1.23 |
| Na3–F14 | 2.285 | 1 | 0.131 | 1.05 | 1.23 |
| Na3–F7 | 2.287 | 1 | 0.131 | 1.05 | 1.23 |
| Na5–F7 | 2.289 | 1 | 0.128 | 1.05 | 1.24 |
| Na3–F12 | 2.290 | 1 | 0.129 | 1.05 | 1.24 |
| Na7–F12 | 2.294 | 1 | 0.128 | 1.06 | 1.24 |
| Na1–F12 | 2.308 | 1 | 0.119 | 1.06 | 1.25 |
| Na5–F13 | 2.308 | 1 | 0.117 | 1.06 | 1.25 |
| Na2–F36 | 2.319 | 1 | 0.112 | 1.07 | 1.25 |
| Na2–F30 | 2.324 | 1 | 0.117 | 1.07 | 1.25 |
| Na5–F5 | 2.333 | 1 | 0.117 | 1.07 | 1.26 |
| Na4–F15 | 2.340 | 1 | 0.114 | 1.08 | 1.26 |
| Na6–F1 | 2.341 | 1 | 0.117 | 1.08 | 1.26 |
| Na6–F33 | 2.341 | 1 | 0.110 | 1.08 | 1.26 |
| Na1–F17 | 2.343 | 1 | 0.110 | 1.08 | 1.27 |
| Na7–F36 | 2.361 | 1 | 0.105 | 1.09 | 1.27 |
| Na6–F10 | 2.373 | 1 | 0.102 | 1.09 | 1.28 |
| Na1–F11 | 2.378 | 1 | 0.101 | 1.09 | 1.28 |
| Na7–F17 | 2.388 | 1 | 0.098 | 1.10 | 1.29 |
| Na1–F3 | 2.392 | 1 | 0.097 | 1.10 | 1.29 |
| Na5–F20 | 2.397 | 1 | 0.102 | 1.10 | 1.29 |
| Na7–F7 | 2.417 | 1 | 0.090 | 1.11 | 1.31 |
| Na3–F30 | 2.430 | 1 | 0.089 | 1.12 | 1.31 |
| Na6–F35 | 2.431 | 1 | 0.090 | 1.12 | 1.31 |
| Na1–F13 | 2.440 | 1 | 0.084 | 1.12 | 1.32 |
| Na1–F9 | 2.450 | 1 | 0.084 | 1.13 | 1.32 |
| Na2–F28 | 2.570 | 1 | 0.060 | 1.18 | 1.39 |
| K3–O2 | 2.717 | 1 | 0.122 | 1.39 | 1.33 |
| Na7–O3 | 2.349 | 1 | 0.138 | 1.06 | 1.29 |
| Na2–O3 | 2.476 | 1 | 0.103 | 1.09 | 1.39 |
| K1–F8 | 2.562 | 1 | 0.135 | 1.33 | 1.23 |
| K1–F16 | 2.572 | 1 | 0.137 | 1.34 | 1.23 |
| K2–F16 | 2.581 | 1 | 0.127 | 1.34 | 1.24 |
| K2–F22 | 2.600 | 1 | 0.133 | 1.35 | 1.25 |
| K3–F29 | 2.604 | 1 | 0.118 | 1.35 | 1.25 |
| K3–F34 | 2.613 | 1 | 0.118 | 1.36 | 1.25 |
| K3–F8 | 2.636 | 1 | 0.117 | 1.37 | 1.27 |
| K2–F3 | 2.658 | 1 | 0.111 | 1.38 | 1.28 |
| K2–F35 | 2.670 | 1 | 0.102 | 1.39 | 1.28 |
| K3–F33 | 2.683 | 1 | 0.105 | 1.40 | 1.29 |
| K2–F1 | 2.686 | 1 | 0.100 | 1.40 | 1.29 |
| K3–F10 | 2.705 | 1 | 0.101 | 1.41 | 1.30 |
| K3–F26 | 2.706 | 1 | 0.100 | 1.41 | 1.30 |
| K2–F5 | 2.742 | 1 | 0.092 | 1.43 | 1.32 |
| K2–F33 | 2.753 | 1 | 0.088 | 1.43 | 1.32 |
| K3–F14 | 2.754 | 1 | 0.090 | 1.43 | 1.32 |
| K1–F29 | 2.756 | 1 | 0.088 | 1.43 | 1.32 |
| K3–F32 | 2.774 | 1 | 0.086 | 1.44 | 1.33 |
| K1–F11 | 2.812 | 1 | 0.076 | 1.46 | 1.35 |
| K3–F15 | 2.830 | 1 | 0.077 | 1.47 | 1.36 |
| K1–F5 | 2.863 | 1 | 0.069 | 1.49 | 1.37 |
| K1–F14 | 2.946 | 1 | 0.057 | 1.53 | 1.41 |
| K1–F6 | 3.113 | 1 | 0.040 | 1.59 | 1.53 |
| K1–F1 | 3.123 | 1 | 0.041 | 1.59 | 1.53 |
| Na4–Li6 | 2.848 | 1 | 0.062 | 1.28 | 1.57 |
| Na4–Li8 | 2.871 | 1 | 0.046 | 1.35 | 1.52 |
| Na3–Na7 | 3.184 | 1 | 0.025 | 1.62 | 1.56 |
| K1–K3 | 3.804 | 1 | 0.011 | 1.90 | 1.90 |

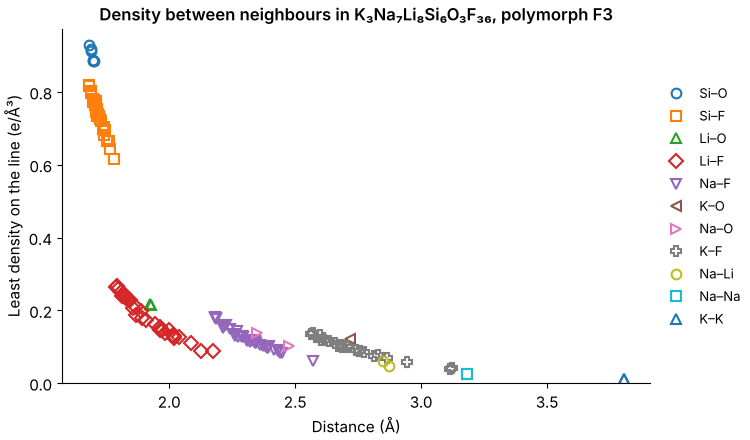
The least electron density on the straight line between each pair of neighbours, against their distance.

This is the density in e/Å³ along the densest contact of each pair of elements, against the share of the way from the first atom to the second.

| Share | Si–O, 1.68 Å | Si–F, 1.68 Å | Li–O, 1.92 Å | Li–F, 1.79 Å | Na–F, 2.18 Å | K–O, 2.72 Å | Na–O, 2.35 Å | K–F, 2.57 Å | Na–Li, 2.85 Å | Na–Na, 3.18 Å | K–K, 3.80 Å |
| --- | --- | --- | --- | --- | --- | --- | --- | --- | --- | --- | --- |
| 0.15 | 32.2 | 32.1 | 4.25 | 5.19 | 13.2 | 4.82 | 11 | 5.26 | 6.23 | 4.2 | 3.15 |
| 0.20 | 12.7 | 12.7 | 1.66 | 2.14 | 5.81 | 3.4 | 4.45 | 3.67 | 2.03 | 1.2 | 1.45 |
| 0.25 | 4.85 | 4.79 | 0.701 | 0.937 | 2.46 | 2.07 | 1.76 | 2.39 | 0.67 | 0.358 | 0.559 |
| 0.30 | 2.03 | 1.96 | 0.343 | 0.464 | 1.05 | 1.1 | 0.713 | 1.35 | 0.241 | 0.119 | 0.203 |
| 0.35 | 1.14 | 1.05 | 0.228 | 0.294 | 0.475 | 0.551 | 0.313 | 0.708 | 0.106 | 0.0499 | 0.0744 |
| 0.40 | 0.932 | 0.825 | 0.226 | 0.272 | 0.25 | 0.279 | 0.17 | 0.367 | 0.0682 | 0.0314 | 0.029 |
| 0.45 | 0.977 | 0.862 | 0.29 | 0.336 | 0.183 | 0.159 | 0.138 | 0.203 | 0.0621 | 0.0265 | 0.0141 |
| 0.50 | 1.14 | 1.03 | 0.41 | 0.477 | 0.205 | 0.122 | 0.169 | 0.141 | 0.0651 | 0.0253 | 0.0108 |
| 0.55 | 1.42 | 1.33 | 0.607 | 0.724 | 0.299 | 0.142 | 0.255 | 0.149 | 0.0696 | 0.026 | 0.0144 |
| 0.60 | 1.83 | 1.82 | 0.927 | 1.14 | 0.489 | 0.22 | 0.411 | 0.224 | 0.0731 | 0.0306 | 0.0294 |
| 0.65 | 2.41 | 2.56 | 1.44 | 1.82 | 0.851 | 0.382 | 0.692 | 0.4 | 0.0758 | 0.0489 | 0.0746 |
| 0.70 | 3.23 | 3.72 | 2.23 | 2.94 | 1.53 | 0.703 | 1.2 | 0.782 | 0.084 | 0.118 | 0.203 |
| 0.75 | 4.32 | 5.46 | 3.43 | 4.72 | 2.77 | 1.35 | 2.09 | 1.6 | 0.126 | 0.358 | 0.556 |
| 0.80 | 5.64 | 7.89 | 5.09 | 7.4 | 4.99 | 2.56 | 3.58 | 3.29 | 0.321 | 1.2 | 1.44 |
| 0.85 | 7.66 | 11 | 7.2 | 10.9 | 8.52 | 4.66 | 5.76 | 6.57 | 1.11 | 4.2 | 3.14 |

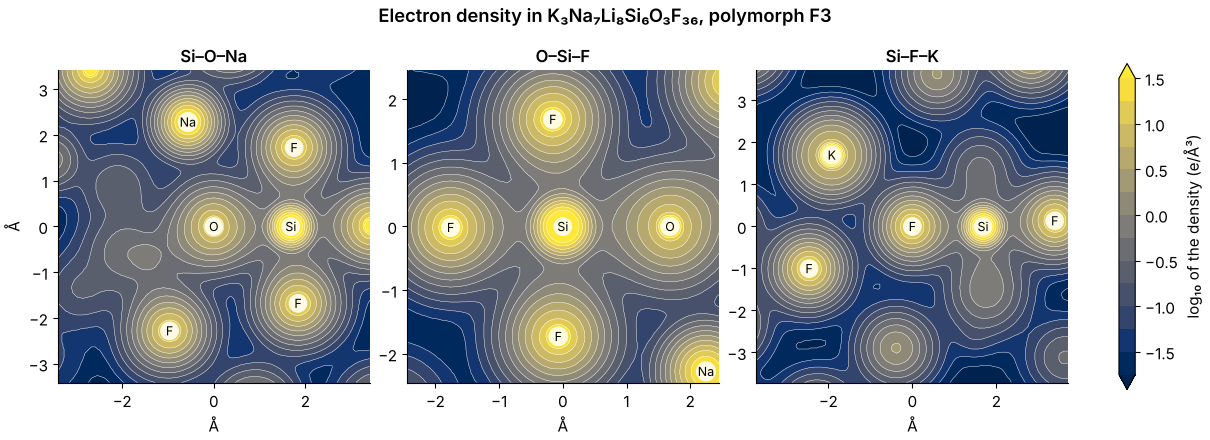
The density of all electrons in planes through Si–O–Na, O–Si–F and Si–F–K, with contours a quarter of a decade apart. Atoms within 0.35 Å of a plane are labelled.

The electron localisation function, ELF, is near 1 where electrons pair, 0.5 in a uniform gas, and near 0 between closed shells. It was found from the smooth valence orbitals on a grid of 48×64×64 points, so it is only qualitative near a nucleus, and means nothing inside the cores. These are its values along the same lines.

| Share | Si–O | Si–F | Li–O | Li–F | Na–F | K–O | Na–O | K–F | Na–Li | Na–Na | K–K |
| --- | --- | --- | --- | --- | --- | --- | --- | --- | --- | --- | --- |
| 0.25 | 0.31 | 0.21 | 0.52 | 0.70 | 0.30 | 0.87 | 0.33 | 0.87 | 0.30 | 0.27 | 0.81 |
| 0.30 | 0.52 | 0.38 | 0.06 | 0.23 | 0.31 | 0.84 | 0.29 | 0.86 | 0.12 | 0.06 | 0.64 |
| 0.35 | 0.69 | 0.56 | 0.02 | 0.02 | 0.18 | 0.71 | 0.13 | 0.78 | 0.02 | 0.01 | 0.30 |
| 0.40 | 0.79 | 0.70 | 0.07 | 0.04 | 0.04 | 0.35 | 0.03 | 0.49 | 0.01 | 0.01 | 0.04 |
| 0.45 | 0.83 | 0.76 | 0.29 | 0.20 | 0.02 | 0.08 | 0.03 | 0.14 | 0.02 | 0.01 | 0.01 |
| 0.50 | 0.85 | 0.80 | 0.61 | 0.48 | 0.09 | 0.04 | 0.16 | 0.04 | 0.02 | 0.01 | 0.00 |
| 0.55 | 0.86 | 0.82 | 0.79 | 0.70 | 0.33 | 0.09 | 0.48 | 0.05 | 0.03 | 0.01 | 0.01 |
| 0.60 | 0.86 | 0.84 | 0.84 | 0.80 | 0.63 | 0.38 | 0.74 | 0.23 | 0.03 | 0.01 | 0.04 |
| 0.65 | 0.85 | 0.84 | 0.87 | 0.83 | 0.77 | 0.69 | 0.83 | 0.57 | 0.02 | 0.01 | 0.24 |
| 0.70 | 0.82 | 0.82 | 0.87 | 0.84 | 0.82 | 0.82 | 0.86 | 0.78 | 0.02 | 0.07 | 0.59 |
| 0.75 | 0.76 | 0.77 | 0.85 | 0.82 | 0.84 | 0.86 | 0.87 | 0.84 | 0.01 | 0.27 | 0.80 |

| Pair | Mean ELF where the density is least |
| --- | --- |
| Si–O | 0.80 |
| Si–F | 0.69 |
| Li–O | 0.02 |
| Li–F | 0.02 |
| Na–F | 0.02 |
| K–O | 0.04 |
| Na–O | 0.02 |
| K–F | 0.02 |
| Na–Li | 0.02 |
| Na–Na | 0.01 |
| K–K | 0.00 |

Only the outer shell of Si counts in this ELF, which raises it beside that element even where a bond is ionic. A high value there doesn't show covalent bonding.

Its maxima above 0.6 that lie over 0.45 Å from every nucleus mark bonding pairs, lone pairs, or the closed outer shell of an anion or a cation. One this close to a heavy atom can lie inside its core. In a void with almost no density the function is unreliable. Those over 0.5 Å beyond the nearest atom's covalent radius aren't listed. This is the highest beside each site.

| Nearest site | ELF | Fractional position | Distance (Å) | Next nearest | Its distance (Å) |
| --- | --- | --- | --- | --- | --- |
| K3 | 0.97 | 0.167 0.188 0.703 | 1.92 | F8 | 2.13 |
| Na6 | 0.96 | 0.229 0.844 0.859 | 2.00 | F35 | 2.07 |
| K1 | 0.88 | 0.458 0.344 0.562 | 0.67 | F8 | 2.27 |
| K2 | 0.88 | 0.688 0.703 0.688 | 0.67 | F16 | 2.04 |
| O2 | 0.88 | 0.875 0.047 0.438 | 0.61 | Li3 | 1.35 |
| O3 | 0.87 | 0.979 0.516 0.391 | 0.62 | Na7 | 1.73 |
| O1 | 0.87 | 0.062 0.609 0.078 | 0.61 | Li1 | 1.34 |
| F29 | 0.86 | 0.083 0.438 0.625 | 0.56 | Si1 | 1.99 |
| F34 | 0.86 | 0.896 0.297 0.484 | 0.53 | Si2 | 1.96 |
| F15 | 0.86 | 0.604 0.078 0.516 | 0.56 | Si3 | 2.00 |
| F11 | 0.86 | 0.375 0.469 0.484 | 0.55 | Si1 | 1.99 |
| F6 | 0.86 | 0.500 0.312 0.312 | 0.57 | Si2 | 2.03 |
| F4 | 0.86 | 0.375 0.984 0.375 | 0.55 | Si6 | 1.95 |
| F35 | 0.86 | 0.979 0.688 0.656 | 0.58 | Si1 | 2.02 |
| F25 | 0.86 | 0.854 0.766 0.531 | 0.58 | Si3 | 1.99 |
| F10 | 0.86 | 0.333 0.438 0.891 | 0.56 | Si4 | 1.95 |
| F7 | 0.86 | 0.667 0.609 0.109 | 0.55 | Na5 | 1.86 |
| F8 | 0.86 | 0.146 0.219 0.547 | 0.55 | Si6 | 1.98 |
| F31 | 0.86 | 0.021 0.797 0.312 | 0.53 | Na7 | 1.80 |
| F36 | 0.86 | 0.167 0.406 0.203 | 0.57 | Na2 | 1.80 |
| F9 | 0.86 | 0.667 0.828 0.312 | 0.54 | Na5 | 1.88 |
| F33 | 0.86 | 0.854 0.578 0.781 | 0.58 | Si5 | 2.00 |
| F16 | 0.86 | 0.750 0.547 0.578 | 0.55 | Si2 | 2.02 |
| F13 | 0.86 | 0.417 0.609 0.125 | 0.56 | Na5 | 1.91 |
| F14 | 0.86 | 0.771 0.359 0.844 | 0.55 | Si5 | 2.00 |
| F3 | 0.86 | 0.625 0.828 0.609 | 0.53 | Si3 | 2.03 |
| F27 | 0.86 | 0.854 0.797 0.047 | 0.56 | Si5 | 2.05 |
| F2 | 0.86 | 0.438 0.375 0.047 | 0.57 | Na3 | 1.77 |
| F28 | 0.86 | 0.042 0.000 0.219 | 0.55 | Li2 | 1.50 |
| F5 | 0.86 | 0.583 0.562 0.859 | 0.56 | Si5 | 1.98 |
| F17 | 0.86 | 0.292 0.719 0.500 | 0.57 | Na1 | 1.95 |
| F26 | 0.86 | 0.979 0.297 0.953 | 0.55 | Si4 | 1.93 |
| F30 | 0.85 | 0.896 0.297 0.219 | 0.57 | Na2 | 1.88 |
| F12 | 0.85 | 0.729 0.547 0.328 | 0.54 | Na7 | 1.90 |
| F18 | 0.85 | 0.271 0.031 0.594 | 0.55 | Na4 | 1.88 |
| F1 | 0.85 | 0.417 0.688 0.656 | 0.56 | Si1 | 1.98 |
| F32 | 0.85 | 0.875 0.078 0.719 | 0.54 | Li4 | 1.82 |
| F24 | 0.84 | 0.625 0.938 0.141 | 0.56 | Na5 | 1.68 |
| F22 | 0.84 | 0.938 0.969 0.000 | 0.58 | Li2 | 1.29 |
| F20 | 0.84 | 0.312 0.891 0.078 | 0.55 | Li5 | 1.60 |
| F19 | 0.84 | 0.250 0.172 0.156 | 0.57 | Na2 | 1.69 |
| F23 | 0.84 | 0.250 0.016 0.859 | 0.56 | Li6 | 1.44 |
| F21 | 0.84 | 0.583 0.094 0.891 | 0.55 | Na4 | 1.74 |
| Li7 | 0.66 | 0.604 0.953 0.938 | 1.53 | F21 | 1.76 |
| Na4 | 0.61 | 0.396 0.188 0.688 | 1.86 | F18 | 2.14 |

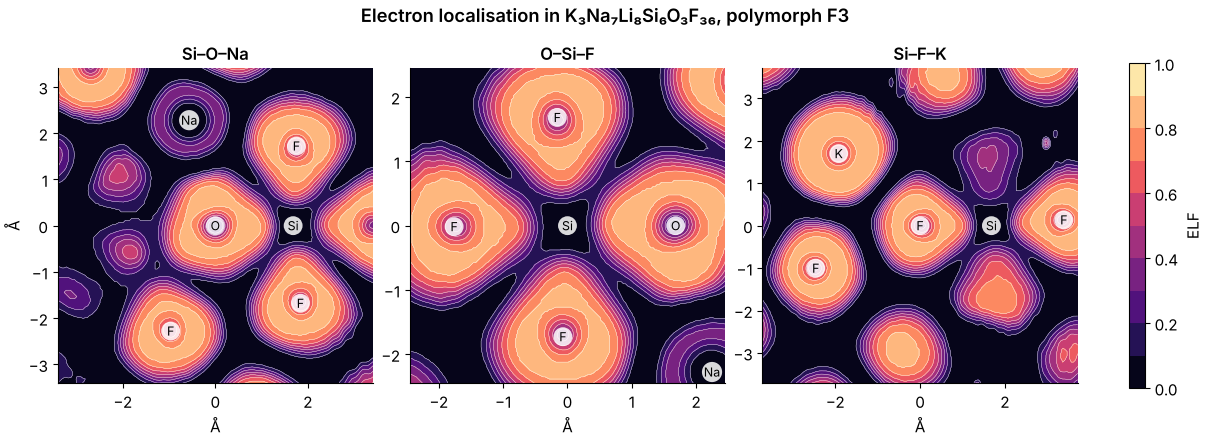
The electron localisation function of the valence electrons in planes through Si–O–Na, O–Si–F and Si–F–K. Atoms within 0.35 Å of a plane are labelled, and values inside their cores mean nothing. Any specks or ragged edges where the density is low are numerical noise.

VASP averages an electron's electrostatic energy in the smooth density over a small sphere round each nucleus. Between atoms of one element, a lower energy tends to bind the core electrons more tightly. It isn't a core level, which also feels exchange and correlation, and the true shape of the atom's own shells inside its sphere. So calculated core levels can split by more or less. These are VASP's values in eV, with the atoms in order of atomic number.

```
 average (electrostatic) potential at core
       1 -41.6285       2 -41.5243       3 -41.4970       4 -41.4696       5 -41.3238
       6 -41.0877       7 -41.1116       8 -41.9196       9-121.3658      10-121.1714
      11-120.8761      12-119.8848      13-120.5609      14-120.3828      15-120.1424
      16-120.3522      17-119.7321      18-120.6752      19-120.2775      20-120.4427
      21-120.4417      22-120.3244      23-120.5763      24-120.7689      25-120.5709
      26-120.3418      27-120.1825      28-120.5678      29-120.5441      30-118.8762
      31-119.1317      32-118.9306      33-118.9541      34-118.9111      35-119.1322
      36-120.5829      37-120.7353      38-120.4945      39-120.6414      40-120.3329
      41-120.5100      42-120.7309      43-120.6310      44-120.5433      45-120.4956
      46-120.4189      47-120.4796      48 -50.7876      49 -50.2305      50 -50.5138
      51 -50.6044      52 -50.3502      53 -50.5817      54 -50.2567      55 -90.7561
      56 -90.7603      57 -90.9386      58 -91.0916      59 -91.0295      60 -90.9140
      61 -83.3426      62 -82.8437      63 -82.6665
```

| Site | Energy at the core (eV) | Below the element's mean (eV) | Madelung potential of the Bader charges (V) | Of the nominal charges (V) |
| --- | --- | --- | --- | --- |
| K1 | -83.343 | +0.39 | -8.90 | -9.85 |
| K2 | -82.844 | -0.11 | -9.37 | -10.53 |
| K3 | -82.666 | -0.28 | -8.87 | -9.98 |
| Na1 | -50.788 | +0.31 | -10.16 | -11.23 |
| Na2 | -50.230 | -0.24 | -10.43 | -11.81 |
| Na3 | -50.514 | +0.04 | -9.96 | -11.15 |
| Na4 | -50.604 | +0.13 | -10.24 | -11.51 |
| Na5 | -50.350 | -0.12 | -10.47 | -11.80 |
| Na6 | -50.582 | +0.11 | -9.58 | -10.77 |
| Na7 | -50.257 | -0.22 | -10.13 | -11.50 |
| Li1 | -41.629 | +0.18 | -11.28 | -12.75 |
| Li2 | -41.524 | +0.08 | -12.60 | -14.17 |
| Li3 | -41.497 | +0.05 | -11.91 | -13.47 |
| Li4 | -41.470 | +0.02 | -12.75 | -14.35 |
| Li5 | -41.324 | -0.12 | -12.79 | -14.42 |
| Li6 | -41.088 | -0.36 | -12.75 | -14.42 |
| Li7 | -41.112 | -0.33 | -13.01 | -14.73 |
| Li8 | -41.920 | +0.47 | -11.68 | -12.92 |
| Si1 | -90.756 | -0.16 | -35.94 | -42.92 |
| Si2 | -90.760 | -0.15 | -36.11 | -43.03 |
| Si3 | -90.939 | +0.02 | -35.70 | -42.51 |
| Si4 | -91.092 | +0.18 | -35.64 | -42.32 |
| Si5 | -91.029 | +0.11 | -35.34 | -42.02 |
| Si6 | -90.914 | 0.00 | -35.88 | -42.66 |
| O1 | -121.366 | +0.23 | +26.62 | +32.35 |
| O2 | -121.171 | +0.03 | +26.00 | +31.68 |
| O3 | -120.876 | -0.26 | +25.21 | +30.92 |
| F1 | -119.885 | -0.32 | +11.49 | +13.55 |
| F2 | -120.561 | +0.36 | +12.74 | +15.02 |
| F3 | -120.383 | +0.18 | +12.29 | +14.54 |
| F4 | -120.142 | -0.06 | +12.33 | +14.50 |
| F5 | -120.352 | +0.15 | +12.24 | +14.49 |
| F6 | -119.732 | -0.47 | +11.50 | +13.61 |
| F7 | -120.675 | +0.47 | +12.89 | +15.18 |
| F8 | -120.278 | +0.07 | +12.17 | +14.37 |
| F9 | -120.443 | +0.24 | +12.39 | +14.61 |
| F10 | -120.442 | +0.24 | +12.57 | +14.87 |
| F11 | -120.324 | +0.12 | +12.24 | +14.34 |
| F12 | -120.576 | +0.37 | +12.52 | +14.66 |
| F13 | -120.769 | +0.57 | +12.75 | +14.90 |
| F14 | -120.571 | +0.37 | +12.88 | +15.21 |
| F15 | -120.342 | +0.14 | +12.16 | +14.32 |
| F16 | -120.183 | -0.02 | +12.20 | +14.43 |
| F17 | -120.568 | +0.36 | +12.68 | +14.75 |
| F18 | -120.544 | +0.34 | +12.96 | +15.21 |
| F19 | -118.876 | -1.33 | +9.58 | +10.39 |
| F20 | -119.132 | -1.07 | +9.89 | +10.79 |
| F21 | -118.931 | -1.27 | +9.24 | +10.10 |
| F22 | -118.954 | -1.25 | +9.36 | +10.12 |
| F23 | -118.911 | -1.29 | +9.54 | +10.38 |
| F24 | -119.132 | -1.07 | +9.90 | +10.78 |
| F25 | -120.583 | +0.38 | +13.39 | +15.68 |
| F26 | -120.735 | +0.53 | +13.25 | +15.53 |
| F27 | -120.495 | +0.29 | +12.93 | +15.03 |
| F28 | -120.641 | +0.44 | +12.98 | +14.90 |
| F29 | -120.333 | +0.13 | +12.44 | +14.66 |
| F30 | -120.510 | +0.31 | +12.64 | +14.55 |
| F31 | -120.731 | +0.53 | +13.61 | +15.93 |
| F32 | -120.631 | +0.43 | +13.09 | +15.19 |
| F33 | -120.543 | +0.34 | +13.00 | +15.36 |
| F34 | -120.496 | +0.29 | +13.05 | +15.16 |
| F35 | -120.419 | +0.22 | +12.68 | +14.77 |
| F36 | -120.480 | +0.28 | +12.74 | +14.92 |

The Madelung potentials are Ewald sums over point charges at the other nuclei. A higher one binds electrons more tightly, but it leaves out the atom's own charge and the shapes of its neighbours, so it need not follow small shifts. Their energy, E = ½ Σ qV, is -11.11 eV per atom with the Bader charges and -15.40 with the nominal ones.

## Thermal expansion and heat capacity of polymorph F3

The phonons here are calculated in the learned interatomic potential that was used for the structure search.

A harmonic crystal doesn't expand. A real one does because its frequencies change with strain, so that straining it can lower the phonons' free energy at the cost of some elastic energy. Two routes are taken. The first expands to first order about the static structure, which gives every direction. The second finds the least of the free energy over several volumes, which also gives the bulk modulus against temperature, but it keeps the static shape of the cell at each volume. Neither includes the change of frequency that the phonons' own amplitudes bring.

Polymorph F3 is an ensemble of orderings, and the values are those of ordering F3-1 (P1, 63 atoms) alone. It stands for 96% of the weight at 300 K, which is its own and that of any other orderings that weren't calculated and are assigned to it. It is periodic, so disorder among the sites isn't included.

### Polymorph F3

The ordering (P1, 63 atoms) was taken from DFT and relaxed again in the learned potential, since phonons need a structure at rest in the forces that are used. Its volume went from 11.615 to 11.750 Å³ per atom, a change of 1.2%, and the furthest that an atom moved within the cell was 0.072 Å. The conventional cell is then a = 7.492, b = 10.444 and c = 10.761 Å, with α = 116.3°, β = 96.3° and γ = 95.5°.

The force constants come from moving each of the 63 atoms of the primitive cell by ±0.02 Å along three axes, in a supercell of 3402 atoms whose shortest repeat is 36.7 Å. On a mesh of 8×6×6 wave vectors, which avoids Γ, the frequencies reach 30.29 THz and average 10.63 THz. The lowest is 0.25 THz, so none is imaginary.

The mesh's modes are spread as follows, per atom of the crystal. Each mode is divided among the elements by their shares of its kinetic energy.

| Frequency (THz) | All | Li | O | F | Na | Si | K |
| --- | --- | --- | --- | --- | --- | --- | --- |
| 0.00 to 1.01 | 0.0198 | 0.0005 | 0.0013 | 0.0103 | 0.0025 | 0.0016 | 0.0036 |
| 1.01 to 2.02 | 0.1124 | 0.0033 | 0.0040 | 0.0658 | 0.0145 | 0.0093 | 0.0156 |
| 2.02 to 3.03 | 0.1846 | 0.0051 | 0.0041 | 0.1142 | 0.0243 | 0.0132 | 0.0238 |
| 3.03 to 4.04 | 0.2019 | 0.0090 | 0.0063 | 0.1065 | 0.0425 | 0.0097 | 0.0280 |
| 4.04 to 5.05 | 0.2218 | 0.0115 | 0.0035 | 0.0937 | 0.0673 | 0.0062 | 0.0396 |
| 5.05 to 6.06 | 0.1892 | 0.0109 | 0.0021 | 0.0745 | 0.0731 | 0.0042 | 0.0243 |
| 6.06 to 7.07 | 0.1729 | 0.0156 | 0.0008 | 0.1101 | 0.0366 | 0.0052 | 0.0046 |
| 7.07 to 8.08 | 0.1431 | 0.0202 | 0.0009 | 0.0892 | 0.0267 | 0.0045 | 0.0015 |
| 8.08 to 9.09 | 0.1863 | 0.0230 | 0.0064 | 0.1339 | 0.0196 | 0.0027 | 0.0006 |
| 9.09 to 10.10 | 0.1414 | 0.0227 | 0.0043 | 0.0961 | 0.0151 | 0.0028 | 0.0003 |
| 10.10 to 11.11 | 0.1154 | 0.0245 | 0.0013 | 0.0809 | 0.0045 | 0.0040 | 0.0002 |
| 11.11 to 12.12 | 0.1335 | 0.0264 | 0.0006 | 0.1018 | 0.0018 | 0.0027 | 0.0001 |
| 12.12 to 13.13 | 0.0827 | 0.0234 | 0.0009 | 0.0551 | 0.0007 | 0.0024 | 0.0001 |
| 13.13 to 14.14 | 0.1887 | 0.0227 | 0.0099 | 0.1449 | 0.0008 | 0.0103 | 0.0001 |
| 14.14 to 15.15 | 0.2149 | 0.0343 | 0.0060 | 0.1590 | 0.0010 | 0.0146 | 0.0001 |
| 15.15 to 16.16 | 0.1131 | 0.0273 | 0.0153 | 0.0601 | 0.0005 | 0.0099 | 0.0001 |
| 16.16 to 17.17 | 0.1178 | 0.0395 | 0.0189 | 0.0476 | 0.0005 | 0.0113 | 0.0001 |
| 17.17 to 18.18 | 0.0317 | 0.0144 | 0.0048 | 0.0113 | 0.0001 | 0.0012 | 0.0000 |
| 18.18 to 19.18 | 0.0950 | 0.0312 | 0.0068 | 0.0472 | 0.0003 | 0.0095 | 0.0000 |
| 19.18 to 20.19 | 0.0478 | 0.0086 | 0.0036 | 0.0273 | 0.0001 | 0.0081 | 0.0000 |
| 20.19 to 21.20 | 0.0414 | 0.0017 | 0.0002 | 0.0153 | 0.0001 | 0.0242 | 0.0000 |
| 21.20 to 22.21 | 0.0657 | 0.0016 | 0.0004 | 0.0239 | 0.0002 | 0.0396 | 0.0000 |
| 22.21 to 23.22 | 0.0655 | 0.0017 | 0.0007 | 0.0223 | 0.0002 | 0.0406 | 0.0000 |
| 23.22 to 24.23 | 0.0455 | 0.0012 | 0.0012 | 0.0146 | 0.0001 | 0.0284 | 0.0000 |
| 24.23 to 25.24 | 0.0200 | 0.0006 | 0.0006 | 0.0063 | 0.0001 | 0.0124 | 0.0000 |
| 28.27 to 29.28 | 0.0223 | 0.0001 | 0.0178 | 0.0011 | 0.0000 | 0.0032 | 0.0000 |
| 29.28 to 30.29 | 0.0254 | 0.0001 | 0.0201 | 0.0011 | 0.0000 | 0.0040 | 0.0000 |

#### Heat capacity and entropy

With x = hν/kT, a mode adds k·x²eˣ/(eˣ − 1)² to the heat capacity, k[x/(eˣ − 1) − ln(1 − e⁻ˣ)] to the entropy, and hν/2 + kT ln(1 − e⁻ˣ) to the free energy. These are averaged over the mesh, and given per atom. The mean square frequency is 155.12 THz², which corresponds to a Debye temperature of (h/k)·√(5⟨ν²⟩/3) = 772 K.

| T (K) | Free energy (meV) | Energy (meV) | Entropy (k) | Cv (k) | Cv (J/(g K)) |
| --- | --- | --- | --- | --- | --- |
| 0 | 65.95 | 65.95 | 0.0000 | 0.0000 | 0.0000 |
| 30 | 65.89 | 66.09 | 0.0775 | 0.1748 | 0.0742 |
| 40 | 65.80 | 66.30 | 0.1437 | 0.2925 | 0.1241 |
| 50 | 65.64 | 66.60 | 0.2222 | 0.4161 | 0.1766 |
| 75 | 64.93 | 67.83 | 0.4488 | 0.7190 | 0.3051 |
| 100 | 63.70 | 69.68 | 0.6944 | 0.9975 | 0.4233 |
| 125 | 61.93 | 72.11 | 0.9446 | 1.2493 | 0.5302 |
| 150 | 59.63 | 75.04 | 1.1926 | 1.4734 | 0.6254 |
| 200 | 53.45 | 82.22 | 1.6691 | 1.8388 | 0.7804 |
| 250 | 45.30 | 90.75 | 2.1098 | 2.1072 | 0.8943 |
| 300 | 35.33 | 100.27 | 2.5122 | 2.3022 | 0.9771 |
| 350 | 23.70 | 110.51 | 2.8783 | 2.4446 | 1.0375 |
| 400 | 10.57 | 121.28 | 3.2120 | 2.5502 | 1.0823 |
| 450 | −3.94 | 132.45 | 3.5172 | 2.6297 | 1.1161 |
| 500 | −19.70 | 143.92 | 3.7975 | 2.6908 | 1.1420 |
| 600 | −54.63 | 167.50 | 4.2963 | 2.7762 | 1.1783 |
| 700 | −93.56 | 191.68 | 4.7286 | 2.8312 | 1.2016 |
| 800 | −135.98 | 216.25 | 5.1093 | 2.8685 | 1.2174 |
| 900 | −181.50 | 241.09 | 5.4487 | 2.8948 | 1.2286 |
| 1000 | −229.79 | 266.12 | 5.7548 | 2.9141 | 1.2368 |

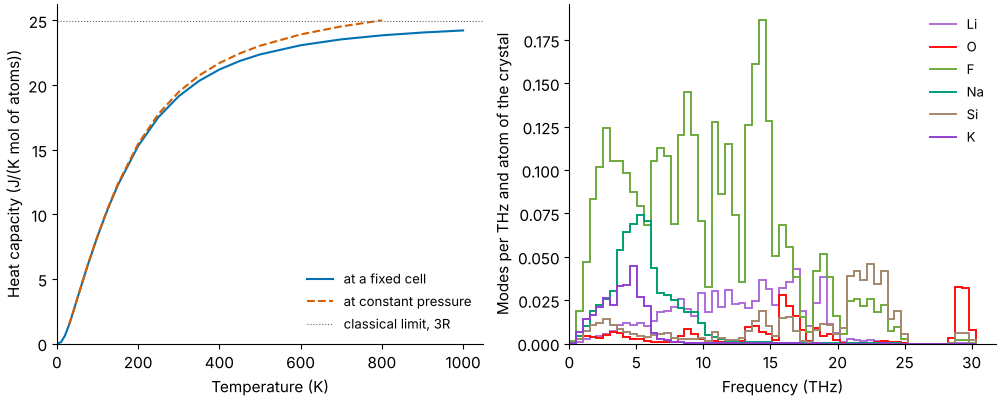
The lattice's heat capacity in F3 (left), and the density of the phonons from which it comes, divided among the elements by their shares of each mode's kinetic energy (right). The curve at constant pressure ends before the strain from warming passes 1.7% in the mean or 3% in one direction.

#### Stiffness

The cell was strained by ±0.6% in each of the six Voigt directions, with shears as engineering strains, and its atoms were relaxed each time. x, y and z are the Cartesian axes in which the conventional cell's unit vectors are a = (1.000, 0.000, 0.000), b = (−0.095, 0.995, −0.001), c = (−0.110, −0.455, 0.883). Stresses are in GPa, and positive in tension.

| Strain | xx | yy | zz | yz | xz | xy | Energy (meV/atom) | Largest shift (Å) |
| --- | --- | --- | --- | --- | --- | --- | --- | --- |
| +xx | 0.311 | 0.140 | 0.146 | −0.008 | 0.003 | 0.012 | 0.073 | 0.024 |
| −xx | −0.327 | −0.149 | −0.155 | 0.008 | −0.006 | −0.013 | 0.075 | 0.023 |
| +yy | 0.145 | 0.384 | 0.175 | −0.006 | −0.018 | −0.020 | 0.088 | 0.035 |
| −yy | −0.141 | −0.392 | −0.181 | 0.011 | 0.015 | 0.026 | 0.087 | 0.058 |
| +zz | 0.145 | 0.169 | 0.462 | 0.005 | −0.006 | −0.007 | 0.106 | 0.026 |
| −zz | −0.155 | −0.186 | −0.481 | −0.004 | 0.004 | −0.001 | 0.105 | 0.029 |
| +yz | −0.008 | −0.008 | 0.003 | 0.139 | 0.001 | −0.005 | 0.034 | 0.012 |
| −yz | 0.008 | 0.005 | −0.005 | −0.139 | 0.000 | 0.005 | 0.034 | 0.012 |
| +xz | 0.003 | −0.019 | −0.005 | 0.001 | 0.113 | 0.002 | 0.025 | 0.013 |
| −xz | −0.005 | 0.017 | 0.004 | −0.001 | −0.113 | −0.002 | 0.028 | 0.013 |
| +xy | 0.013 | −0.021 | −0.002 | −0.006 | 0.002 | 0.089 | 0.023 | 0.041 |
| −xy | −0.011 | 0.021 | 0.002 | 0.006 | −0.002 | −0.089 | 0.023 | 0.044 |

Each column of the stiffness is the difference between two such stresses over 0.012. So C₁₁ = (0.311 − (−0.327))/0.012 = 53.2 GPa. Making the matrix symmetric and giving it the relaxed structure's symmetry changes no entry by more than 0.2 GPa.

| C (GPa) | xx | yy | zz | yz | xz | xy |
| --- | --- | --- | --- | --- | --- | --- |
| xx | 53.2 | 24.0 | 25.1 | −1.3 | 0.7 | 2.0 |
| yy | 24.0 | 64.7 | 29.6 | −1.2 | −2.9 | −3.7 |
| zz | 25.1 | 29.6 | 78.6 | 0.7 | −0.8 | −0.4 |
| yz | −1.3 | −1.2 | 0.7 | 23.2 | 0.1 | −0.9 |
| xz | 0.7 | −2.9 | −0.8 | 0.1 | 18.8 | 0.3 |
| xy | 2.0 | −3.7 | −0.4 | −0.9 | 0.3 | 14.8 |

Its least eigenvalue is 13.9 GPa, so it resists every strain. Its inverse is the compliance S, and one over the sum of S's upper left nine entries is the static bulk modulus under even pressure, 37.9 GPa.

#### Grüneisen parameters

The force constants were calculated again in each of the twelve strained cells. A mode with eigenvector e and angular frequency ω then has γᵢ = −⟨e|∂D/∂εᵢ|e⟩/(2ω²) = −∂ln ω/∂εᵢ, where D is the dynamical matrix, and its volume parameter is the mean of γ along x, y and z. The optical modes at Γ are these. Modes within 0.005 THz share their mean. No separate long-range electric term is added to the phonons, so the splitting of longitudinal from transverse optical modes is missing at Γ and rough near it.

| Mode | THz | Mostly | γ xx | γ yy | γ zz | γ volume |
| --- | --- | --- | --- | --- | --- | --- |
| 4 | 0.97 | F 57% | −11.53 | −0.98 | −4.84 | −5.78 |
| 5 | 1.26 | K 42% | −2.05 | 3.46 | 4.25 | 1.89 |
| 6 | 1.54 | F 73% | −0.18 | 0.39 | 0.04 | 0.08 |
| 7 | 1.74 | F 69% | 1.12 | 2.50 | 1.63 | 1.75 |
| 8 | 1.98 | F 71% | 0.71 | 1.00 | 2.55 | 1.42 |
| 9 | 2.06 | F 57% | 2.14 | 2.69 | 3.54 | 2.79 |
| 10 | 2.12 | F 61% | 0.15 | 0.40 | 1.14 | 0.56 |
| 11 | 2.28 | F 66% | 1.09 | 0.95 | 1.23 | 1.09 |
| 12 | 2.40 | F 45% | 1.49 | 0.26 | 0.69 | 0.81 |
| 13 | 2.49 | F 60% | 1.02 | −0.37 | 0.71 | 0.45 |
| 14 | 2.52 | F 59% | 0.42 | −0.06 | 1.27 | 0.54 |
| 15 | 2.58 | F 63% | 0.63 | 0.63 | −0.02 | 0.41 |
| 16 | 2.66 | F 59% | 1.97 | 1.20 | 1.16 | 1.44 |
| 17 | 2.78 | F 67% | 2.30 | 2.00 | 2.05 | 2.12 |
| 18 | 2.83 | F 66% | 0.43 | 0.24 | 1.51 | 0.73 |
| 19 | 2.88 | F 48% | 0.12 | 0.50 | 0.18 | 0.27 |
| 20 | 2.93 | F 70% | 0.81 | 2.27 | 1.51 | 1.53 |
| 21 | 3.05 | F 59% | −0.13 | 1.36 | 1.22 | 0.82 |
| 22 | 3.19 | F 58% | 1.19 | 1.44 | 1.14 | 1.26 |
| 23 | 3.20 | F 69% | 1.14 | 1.53 | 2.31 | 1.66 |
| 24 | 3.32 | F 49% | 1.20 | 1.10 | 0.20 | 0.83 |
| 25 | 3.43 | F 68% | 0.28 | −0.05 | 0.67 | 0.30 |
| 26 | 3.50 | F 66% | 0.95 | 0.62 | 0.85 | 0.81 |
| 27 | 3.57 | F 48% | 1.58 | 1.62 | 2.53 | 1.91 |
| 28 | 3.67 | Na 46% | 1.18 | 3.58 | 2.08 | 2.28 |
| 29 | 3.67 | F 44% | 0.62 | 1.97 | 0.89 | 1.16 |
| 30 | 3.81 | F 41% | 0.07 | 1.78 | 1.15 | 1.00 |
| 31 | 3.95 | F 42% | 1.56 | 1.22 | 1.11 | 1.30 |
| 32 | 3.95 | F 61% | 0.49 | 0.72 | 1.53 | 0.92 |
| 33 | 4.09 | F 39% | −1.14 | −2.40 | 0.48 | −1.02 |
| 34 | 4.11 | Na 34% | 1.02 | 1.11 | 1.71 | 1.28 |
| 35 | 4.19 | F 53% | −0.68 | 1.11 | 1.68 | 0.70 |
| 36 | 4.31 | F 42% | 0.46 | 2.79 | 1.17 | 1.47 |
| 37 | 4.37 | F 61% | 0.49 | 2.10 | 0.75 | 1.11 |
| 38 | 4.43 | F 46% | 0.59 | 1.82 | 1.67 | 1.36 |
| 39 | 4.48 | F 35% | 1.96 | 1.92 | 2.04 | 1.98 |
| 40 | 4.53 | Na 42% | 0.87 | 2.27 | 0.92 | 1.35 |
| 41 | 4.58 | F 38% | 0.95 | 1.47 | 1.70 | 1.38 |
| 42 | 4.66 | Na 46% | 1.22 | 1.42 | 1.47 | 1.37 |
| 43 | 4.73 | K 39% | 0.87 | 1.59 | 1.55 | 1.34 |
| 44 | 4.85 | F 38% | 1.09 | 1.79 | 1.46 | 1.45 |
| 45 | 4.92 | F 49% | 1.84 | 1.68 | 1.54 | 1.69 |
| 46 | 4.96 | F 35% | 0.56 | 1.98 | 1.38 | 1.31 |
| 47 | 5.06 | Na 46% | 1.13 | 2.10 | 1.38 | 1.54 |
| 48 | 5.09 | F 42% | 1.25 | 1.86 | 1.11 | 1.41 |
| 49 | 5.19 | F 52% | 0.63 | −0.20 | 1.48 | 0.64 |
| 50 | 5.23 | Na 51% | 1.26 | 1.40 | 2.34 | 1.67 |
| 51 | 5.36 | Na 41% | 0.81 | 1.07 | 1.75 | 1.21 |
| 52 | 5.44 | F 46% | 1.07 | 1.84 | 1.70 | 1.54 |
| 53 | 5.59 | F 41% | 1.01 | 1.86 | 2.13 | 1.67 |
| 54 | 5.60 | Na 39% | 1.46 | 1.55 | 1.90 | 1.64 |
| 55 | 5.65 | F 52% | 1.17 | 2.21 | 1.86 | 1.75 |
| 56 | 5.75 | F 51% | 1.53 | 1.62 | 2.40 | 1.85 |
| 57 | 5.90 | Na 48% | 1.52 | 1.13 | 1.37 | 1.34 |
| 58 | 5.94 | F 40% | 1.13 | 1.24 | 2.37 | 1.58 |
| 59 | 6.00 | Na 64% | 1.30 | 1.34 | 1.72 | 1.45 |
| 60 | 6.10 | F 49% | 1.22 | 1.10 | 1.11 | 1.14 |
| 61 | 6.26 | F 59% | 1.00 | 1.34 | 1.78 | 1.37 |
| 62 | 6.32 | F 62% | 1.25 | 1.24 | 1.24 | 1.24 |
| 63 | 6.36 | F 64% | 1.46 | 1.45 | 1.93 | 1.62 |
| 64 | 6.50 | F 78% | 1.07 | 1.11 | 1.19 | 1.12 |
| 65 | 6.58 | F 68% | 1.26 | 0.71 | 0.93 | 0.97 |
| 66 | 6.70 | F 63% | 0.75 | 0.85 | 0.84 | 0.81 |
| 67 | 6.76 | F 66% | 1.04 | 0.68 | 1.54 | 1.09 |
| 68 | 6.91 | F 72% | 0.69 | 0.60 | 0.76 | 0.69 |
| 69 | 6.96 | F 78% | 0.85 | 0.80 | 1.14 | 0.93 |
| 70 | 7.03 | F 57% | −0.42 | −2.39 | 1.43 | −0.46 |
| 71 | 7.17 | F 76% | 0.59 | 0.54 | 0.97 | 0.70 |
| 72 | 7.27 | F 66% | 1.02 | 1.26 | 1.09 | 1.13 |
| 73 | 7.33 | F 66% | 0.77 | 0.93 | 0.86 | 0.85 |
| 74 | 7.41 | F 69% | 0.77 | 0.77 | 0.92 | 0.82 |
| 75 | 7.49 | F 54% | 0.49 | 0.10 | 0.83 | 0.47 |
| 76 | 7.61 | F 62% | 1.19 | 1.19 | 1.54 | 1.31 |
| 77 | 7.67 | F 49% | 0.92 | 1.19 | 1.35 | 1.15 |
| 78 | 7.91 | F 55% | 0.66 | 0.74 | 0.78 | 0.72 |
| 79 | 8.02 | F 58% | 1.03 | 0.82 | 1.27 | 1.04 |
| 80 | 8.12 | F 55% | 0.66 | 0.88 | 0.49 | 0.68 |
| 81 | 8.26 | F 56% | 0.57 | 1.07 | 0.69 | 0.78 |
| 82 | 8.45 | F 65% | 0.60 | 0.33 | 0.90 | 0.61 |
| 83 | 8.50 | F 85% | 0.46 | 0.73 | 0.83 | 0.67 |
| 84 | 8.54 | F 89% | 0.99 | 0.40 | 0.55 | 0.65 |
| 85 | 8.63 | F 82% | 0.05 | 0.16 | 0.83 | 0.35 |
| 86 | 8.65 | F 78% | 0.39 | 0.39 | 0.84 | 0.54 |
| 87 | 8.77 | F 84% | 0.29 | 0.76 | 0.74 | 0.60 |
| 88 | 8.82 | F 70% | 0.61 | 0.68 | 1.10 | 0.80 |
| 89 | 8.95 | F 79% | 0.39 | 0.47 | 0.33 | 0.40 |
| 90 | 8.97 | F 62% | 1.13 | 1.82 | 0.94 | 1.30 |
| 91 | 9.11 | F 81% | 0.51 | 0.42 | 0.74 | 0.56 |
| 92 | 9.16 | F 58% | 1.00 | 1.12 | 1.36 | 1.16 |
| 93 | 9.23 | F 83% | 0.39 | 0.08 | 1.13 | 0.53 |
| 94 | 9.29 | F 78% | 0.37 | 0.27 | 0.47 | 0.37 |
| 95 | 9.48 | F 73% | 0.55 | 0.92 | 1.09 | 0.86 |
| 96 | 9.56 | F 54% | 0.80 | 0.97 | 2.09 | 1.29 |
| 97 | 9.58 | F 48% | 0.44 | 1.91 | 1.06 | 1.14 |
| 98 | 9.75 | F 64% | 1.17 | 0.78 | 1.70 | 1.22 |
| 99 | 9.81 | F 68% | 0.97 | 0.22 | 1.36 | 0.85 |
| 100 | 10.05 | F 59% | 0.60 | 0.43 | 1.77 | 0.93 |
| 101 | 10.45 | F 62% | 0.45 | 1.03 | 1.18 | 0.89 |
| 102 | 10.61 | F 51% | 0.66 | 1.09 | 1.26 | 1.00 |
| 103 | 10.68 | F 76% | 0.58 | 0.48 | 0.72 | 0.59 |
| 104 | 10.89 | F 75% | 0.40 | 0.50 | 0.65 | 0.52 |
| 105 | 11.03 | F 82% | 0.17 | 0.79 | 0.63 | 0.53 |
| 106 | 11.07 | F 88% | 0.41 | 0.40 | 0.47 | 0.43 |
| 107 | 11.11 | F 78% | 0.20 | 0.73 | 0.68 | 0.54 |
| 108 | 11.28 | F 83% | 0.51 | 0.34 | 0.87 | 0.58 |
| 109 | 11.42 | F 69% | 0.56 | 0.69 | 0.93 | 0.72 |
| 110 | 11.59 | F 83% | 0.28 | 0.68 | 0.71 | 0.56 |
| 111 | 11.61 | F 69% | 0.44 | 0.52 | 1.24 | 0.73 |
| 112 | 11.70 | F 92% | 0.21 | 0.59 | 0.51 | 0.43 |
| 113 | 11.80 | F 72% | 0.46 | 0.76 | 0.93 | 0.72 |
| 114 | 11.99 | F 71% | 0.58 | 0.48 | 0.96 | 0.68 |
| 115 | 12.06 | F 70% | 0.51 | 1.04 | 0.57 | 0.71 |
| 116 | 12.32 | F 92% | 0.26 | 0.56 | 0.61 | 0.48 |
| 117 | 12.38 | Li 60% | 0.91 | 0.64 | 1.33 | 0.96 |
| 118 | 12.57 | F 90% | 0.33 | 0.68 | 0.66 | 0.56 |
| 119 | 12.75 | F 56% | 0.67 | 0.92 | 0.79 | 0.79 |
| 120 | 12.88 | Li 48% | 0.79 | 0.48 | 1.41 | 0.89 |
| 121 | 13.11 | F 78% | 0.54 | 0.35 | 0.72 | 0.54 |
| 122 | 13.21 | F 77% | 0.46 | 0.30 | 0.55 | 0.44 |
| 123 | 13.35 | F 84% | 0.15 | 0.33 | 0.33 | 0.27 |
| 124 | 13.46 | F 72% | 0.40 | 0.45 | 0.50 | 0.45 |
| 125 | 13.56 | F 82% | 0.29 | 0.22 | 0.43 | 0.31 |
| 126 | 13.61 | F 77% | 0.64 | 0.36 | 0.62 | 0.54 |
| 127 | 13.70 | F 78% | 0.55 | 0.42 | 0.58 | 0.52 |
| 128 | 13.75 | F 78% | 0.26 | 0.37 | 0.61 | 0.41 |
| 129 | 13.82 | F 75% | 0.61 | 0.39 | 0.58 | 0.53 |
| 130 | 13.88 | F 82% | 0.48 | 0.59 | 0.59 | 0.55 |
| 131 | 13.98 | F 75% | 0.43 | 0.56 | 0.48 | 0.49 |
| 132 | 14.08 | F 70% | 0.51 | 0.56 | 0.57 | 0.55 |
| 133 | 14.21 | F 69% | 0.58 | 0.50 | 0.61 | 0.57 |
| 134 | 14.28 | F 61% | 0.87 | 0.71 | 0.88 | 0.82 |
| 135 | 14.33 | F 79% | 0.45 | 0.47 | 0.64 | 0.52 |
| 136 | 14.35 | F 80% | 0.32 | 0.43 | 0.46 | 0.40 |
| 137 | 14.40 | F 82% | 0.29 | 0.38 | 0.47 | 0.38 |
| 138 | 14.44 | F 78% | 0.48 | 0.55 | 0.52 | 0.52 |
| 139 | 14.51 | F 77% | 0.52 | 0.28 | 0.65 | 0.48 |
| 140 | 14.60 | F 71% | 0.53 | 0.60 | 0.54 | 0.56 |
| 141 | 14.66 | F 72% | 0.48 | 0.54 | 0.83 | 0.62 |
| 142 | 14.79 | F 74% | 0.41 | 0.48 | 0.59 | 0.49 |
| 143 | 14.84 | F 60% | 0.52 | 0.73 | 1.17 | 0.80 |
| 144 | 14.96 | F 78% | 0.47 | 0.75 | 0.58 | 0.60 |
| 145 | 14.98 | F 64% | 0.93 | 1.17 | 0.97 | 1.02 |
| 146 | 15.11 | F 78% | 0.51 | 0.50 | 0.65 | 0.55 |
| 147 | 15.31 | F 75% | 0.44 | 0.40 | 0.53 | 0.46 |
| 148 | 15.55 | F 56% | 0.95 | 1.16 | 0.92 | 1.01 |
| 149 | 15.68 | F 55% | 0.67 | 0.81 | 0.62 | 0.70 |
| 150 | 15.73 | F 49% | 0.19 | 0.22 | 0.23 | 0.21 |
| 151 | 15.94 | F 55% | 0.40 | 0.25 | 0.67 | 0.44 |
| 152 | 15.98 | Li 44% | 0.87 | 0.93 | 0.92 | 0.91 |
| 153 | 16.11 | F 50% | 0.41 | 0.24 | 0.49 | 0.38 |
| 154 | 16.23 | F 42% | 0.77 | 0.80 | 0.80 | 0.79 |
| 155 | 16.40 | F 47% | 0.72 | 0.65 | 0.63 | 0.67 |
| 156 | 16.44 | F 46% | 0.38 | 0.34 | 0.51 | 0.41 |
| 157 | 16.60 | F 42% | 0.59 | 0.74 | 0.63 | 0.65 |
| 158 | 16.74 | Li 53% | 0.69 | 0.97 | 0.75 | 0.81 |
| 159 | 16.85 | F 41% | 0.64 | 0.71 | 0.73 | 0.69 |
| 160 | 17.03 | Li 53% | 0.85 | 1.37 | 0.94 | 1.05 |
| 161 | 17.51 | F 43% | 0.45 | 0.45 | 0.38 | 0.43 |
| 162 | 17.57 | Li 59% | 1.27 | 0.90 | 0.87 | 1.02 |
| 163 | 18.34 | Li 63% | 1.07 | 1.19 | 1.04 | 1.10 |
| 164 | 18.46 | F 61% | 0.23 | 0.41 | 0.36 | 0.33 |
| 165 | 18.67 | F 65% | 0.17 | 0.32 | 0.28 | 0.26 |
| 166 | 18.79 | Li 49% | 0.54 | 0.69 | 0.84 | 0.69 |
| 167 | 18.98 | F 55% | 0.53 | 0.52 | 0.49 | 0.52 |
| 168 | 19.00 | Li 49% | 0.84 | 0.40 | 0.85 | 0.70 |
| 169 | 19.15 | F 65% | 0.42 | 0.14 | 0.40 | 0.32 |
| 170 | 19.51 | F 70% | 0.50 | 0.22 | 0.52 | 0.41 |
| 171 | 19.68 | F 44% | 0.50 | 0.78 | 0.82 | 0.70 |
| 172 | 20.54 | Si 61% | 0.13 | 0.47 | 0.63 | 0.41 |
| 173 | 20.98 | Si 60% | 0.20 | 1.04 | 0.37 | 0.54 |
| 174 | 21.09 | Si 59% | 0.37 | 0.46 | 0.67 | 0.50 |
| 175 | 21.45 | Si 62% | 0.29 | 0.25 | 0.38 | 0.31 |
| 176 | 21.60 | Si 61% | 0.35 | 0.18 | 0.31 | 0.28 |
| 177 | 21.82 | Si 61% | 0.29 | 0.31 | 0.51 | 0.37 |
| 178 | 22.01 | Si 61% | −0.10 | 0.59 | 0.40 | 0.30 |
| 179 | 22.26 | Si 61% | −0.03 | 0.36 | 0.16 | 0.17 |
| 180 | 22.50 | Si 62% | 0.20 | 0.41 | 0.25 | 0.29 |
| 181 | 22.66 | Si 61% | −0.01 | 0.30 | 0.55 | 0.28 |
| 182 | 22.84 | Si 63% | 0.20 | 0.19 | 0.20 | 0.20 |
| 183 | 23.18 | Si 61% | 0.21 | 0.22 | 0.43 | 0.29 |
| 184 | 23.35 | Si 61% | 0.07 | 0.38 | 0.31 | 0.25 |
| 185 | 23.46 | Si 64% | 0.25 | 0.08 | 0.32 | 0.22 |
| 186 | 24.90 | Si 63% | 0.02 | 0.49 | 0.32 | 0.27 |
| 187 | 28.72 | O 80% | 0.46 | 0.26 | 0.23 | 0.31 |
| 188 | 29.14 | O 82% | 0.51 | 0.02 | −0.04 | 0.16 |
| 189 | 29.38 | O 80% | 0.47 | −0.09 | 0.18 | 0.19 |

Over the whole mesh, with the branches numbered by frequency at each wave vector:

| Branch | Range (THz) | Mean γ | Its standard deviation | Heat capacity at 300 K (k) | Mostly |
| --- | --- | --- | --- | --- | --- |
| 1 | 0.25 to 1.03 | −1.34 | 1.88 | 0.999 | F 51% |
| 2 | 0.32 to 1.33 | 1.12 | 1.68 | 0.997 | F 54% |
| 3 | 0.54 to 1.54 | 0.32 | 1.30 | 0.997 | F 57% |
| 4 | 0.99 to 1.61 | 0.50 | 1.17 | 0.996 | F 55% |
| 5 | 1.24 to 1.73 | 0.66 | 0.79 | 0.995 | F 58% |
| 6 | 1.50 to 1.84 | 0.66 | 0.67 | 0.994 | F 61% |
| 7 | 1.70 to 1.91 | 0.91 | 0.72 | 0.993 | F 61% |
| 8 | 1.78 to 2.04 | 1.09 | 0.68 | 0.992 | F 62% |
| 9 | 1.92 to 2.15 | 1.31 | 0.66 | 0.991 | F 61% |
| 10 | 2.03 to 2.23 | 1.33 | 0.64 | 0.990 | F 62% |
| 11 | 2.13 to 2.32 | 1.02 | 0.56 | 0.989 | F 61% |
| 12 | 2.25 to 2.42 | 1.17 | 0.46 | 0.988 | F 61% |
| 13 | 2.34 to 2.51 | 1.05 | 0.48 | 0.987 | F 62% |
| 14 | 2.45 to 2.59 | 0.89 | 0.38 | 0.987 | F 63% |
| 15 | 2.53 to 2.67 | 0.98 | 0.32 | 0.986 | F 62% |
| 16 | 2.60 to 2.76 | 1.13 | 0.34 | 0.985 | F 63% |
| 17 | 2.69 to 2.82 | 1.21 | 0.36 | 0.984 | F 64% |
| 18 | 2.76 to 2.91 | 1.24 | 0.40 | 0.983 | F 62% |
| 19 | 2.83 to 2.98 | 1.12 | 0.31 | 0.982 | F 61% |
| 20 | 2.92 to 3.08 | 0.97 | 0.35 | 0.981 | F 60% |
| 21 | 2.97 to 3.15 | 1.03 | 0.33 | 0.980 | F 59% |
| 22 | 3.09 to 3.26 | 0.96 | 0.30 | 0.979 | F 59% |
| 23 | 3.18 to 3.32 | 1.04 | 0.26 | 0.978 | F 59% |
| 24 | 3.27 to 3.43 | 0.93 | 0.28 | 0.976 | F 57% |
| 25 | 3.36 to 3.54 | 1.10 | 0.31 | 0.975 | F 57% |
| 26 | 3.44 to 3.57 | 1.11 | 0.30 | 0.974 | F 54% |
| 27 | 3.53 to 3.65 | 1.27 | 0.41 | 0.973 | F 51% |
| 28 | 3.58 to 3.73 | 1.31 | 0.42 | 0.972 | F 50% |
| 29 | 3.66 to 3.79 | 1.24 | 0.38 | 0.971 | F 48% |
| 30 | 3.74 to 3.86 | 1.14 | 0.40 | 0.970 | F 46% |
| 31 | 3.80 to 3.92 | 1.18 | 0.38 | 0.969 | F 46% |
| 32 | 3.88 to 4.02 | 0.96 | 0.38 | 0.967 | F 49% |
| 33 | 3.97 to 4.09 | 0.98 | 0.44 | 0.966 | F 48% |
| 34 | 4.05 to 4.16 | 1.23 | 0.31 | 0.965 | F 48% |
| 35 | 4.14 to 4.23 | 1.28 | 0.29 | 0.964 | F 46% |
| 36 | 4.20 to 4.34 | 1.21 | 0.26 | 0.962 | F 45% |
| 37 | 4.27 to 4.40 | 1.22 | 0.23 | 0.961 | F 44% |
| 38 | 4.34 to 4.46 | 1.22 | 0.22 | 0.960 | F 46% |
| 39 | 4.40 to 4.54 | 1.30 | 0.25 | 0.958 | F 43% |
| 40 | 4.45 to 4.62 | 1.41 | 0.21 | 0.957 | F 42% |
| 41 | 4.51 to 4.67 | 1.45 | 0.23 | 0.956 | F 42% |
| 42 | 4.61 to 4.73 | 1.36 | 0.20 | 0.954 | F 42% |
| 43 | 4.71 to 4.82 | 1.35 | 0.24 | 0.953 | F 39% |
| 44 | 4.78 to 4.90 | 1.26 | 0.21 | 0.952 | F 40% |
| 45 | 4.82 to 4.95 | 1.38 | 0.17 | 0.950 | F 39% |
| 46 | 4.87 to 5.02 | 1.36 | 0.21 | 0.949 | F 36% |
| 47 | 4.98 to 5.08 | 1.37 | 0.17 | 0.948 | F 38% |
| 48 | 5.08 to 5.17 | 1.28 | 0.20 | 0.946 | F 41% |
| 49 | 5.12 to 5.25 | 1.32 | 0.19 | 0.945 | F 42% |
| 50 | 5.21 to 5.31 | 1.46 | 0.24 | 0.943 | Na 42% |
| 51 | 5.27 to 5.41 | 1.36 | 0.22 | 0.941 | F 42% |
| 52 | 5.37 to 5.50 | 1.40 | 0.20 | 0.940 | Na 41% |
| 53 | 5.43 to 5.60 | 1.45 | 0.17 | 0.938 | Na 41% |
| 54 | 5.52 to 5.69 | 1.55 | 0.13 | 0.936 | Na 43% |
| 55 | 5.61 to 5.76 | 1.53 | 0.15 | 0.934 | F 39% |
| 56 | 5.67 to 5.83 | 1.61 | 0.19 | 0.932 | F 38% |
| 57 | 5.78 to 5.93 | 1.54 | 0.13 | 0.930 | Na 42% |
| 58 | 5.89 to 6.01 | 1.54 | 0.13 | 0.928 | Na 46% |
| 59 | 5.98 to 6.14 | 1.39 | 0.17 | 0.925 | Na 42% |
| 60 | 6.08 to 6.21 | 1.14 | 0.20 | 0.923 | F 52% |
| 61 | 6.18 to 6.35 | 1.25 | 0.21 | 0.920 | F 57% |
| 62 | 6.30 to 6.42 | 1.19 | 0.21 | 0.918 | F 62% |
| 63 | 6.37 to 6.49 | 1.15 | 0.18 | 0.916 | F 69% |
| 64 | 6.45 to 6.58 | 1.12 | 0.17 | 0.914 | F 70% |
| 65 | 6.54 to 6.65 | 0.97 | 0.18 | 0.912 | F 69% |
| 66 | 6.60 to 6.77 | 0.85 | 0.19 | 0.910 | F 67% |
| 67 | 6.72 to 6.86 | 0.76 | 0.23 | 0.907 | F 65% |
| 68 | 6.83 to 6.97 | 0.68 | 0.23 | 0.904 | F 69% |
| 69 | 6.90 to 7.04 | 0.67 | 0.37 | 0.902 | F 66% |
| 70 | 7.03 to 7.12 | 0.76 | 0.38 | 0.900 | F 65% |
| 71 | 7.08 to 7.22 | 0.74 | 0.31 | 0.898 | F 66% |
| 72 | 7.17 to 7.29 | 0.83 | 0.27 | 0.896 | F 68% |
| 73 | 7.26 to 7.46 | 0.90 | 0.15 | 0.893 | F 68% |
| 74 | 7.37 to 7.51 | 1.03 | 0.12 | 0.890 | F 68% |
| 75 | 7.46 to 7.66 | 1.08 | 0.14 | 0.887 | F 58% |
| 76 | 7.56 to 7.73 | 1.05 | 0.18 | 0.884 | F 57% |
| 77 | 7.68 to 7.87 | 1.04 | 0.27 | 0.881 | F 56% |
| 78 | 7.84 to 8.01 | 0.78 | 0.28 | 0.876 | F 58% |
| 79 | 8.01 to 8.14 | 0.68 | 0.24 | 0.872 | F 59% |
| 80 | 8.11 to 8.23 | 0.70 | 0.17 | 0.869 | F 55% |
| 81 | 8.23 to 8.33 | 0.72 | 0.11 | 0.866 | F 61% |
| 82 | 8.38 to 8.47 | 0.53 | 0.09 | 0.861 | F 73% |
| 83 | 8.41 to 8.53 | 0.54 | 0.09 | 0.860 | F 80% |
| 84 | 8.52 to 8.58 | 0.59 | 0.08 | 0.858 | F 82% |
| 85 | 8.57 to 8.66 | 0.62 | 0.10 | 0.856 | F 80% |
| 86 | 8.64 to 8.76 | 0.54 | 0.11 | 0.854 | F 75% |
| 87 | 8.73 to 8.82 | 0.80 | 0.11 | 0.851 | F 72% |
| 88 | 8.78 to 8.89 | 0.77 | 0.09 | 0.849 | F 73% |
| 89 | 8.87 to 8.96 | 0.74 | 0.21 | 0.846 | F 75% |
| 90 | 8.97 to 9.02 | 0.95 | 0.17 | 0.844 | F 72% |
| 91 | 9.03 to 9.21 | 0.83 | 0.11 | 0.840 | F 73% |
| 92 | 9.12 to 9.25 | 0.66 | 0.16 | 0.838 | F 79% |
| 93 | 9.22 to 9.34 | 0.63 | 0.14 | 0.835 | F 77% |
| 94 | 9.28 to 9.41 | 0.87 | 0.19 | 0.833 | F 74% |
| 95 | 9.40 to 9.48 | 0.78 | 0.09 | 0.830 | F 70% |
| 96 | 9.54 to 9.66 | 1.14 | 0.09 | 0.825 | F 60% |
| 97 | 9.61 to 9.78 | 1.01 | 0.14 | 0.821 | F 64% |
| 98 | 9.75 to 9.91 | 1.08 | 0.10 | 0.818 | F 60% |
| 99 | 9.82 to 10.09 | 0.93 | 0.09 | 0.813 | F 57% |
| 100 | 10.06 to 10.23 | 0.98 | 0.12 | 0.807 | F 56% |
| 101 | 10.26 to 10.48 | 0.84 | 0.08 | 0.798 | F 56% |
| 102 | 10.61 to 10.75 | 0.77 | 0.08 | 0.788 | F 58% |
| 103 | 10.70 to 10.84 | 0.65 | 0.08 | 0.785 | F 77% |
| 104 | 10.84 to 10.96 | 0.67 | 0.09 | 0.781 | F 73% |
| 105 | 10.98 to 11.04 | 0.55 | 0.07 | 0.777 | F 80% |
| 106 | 11.04 to 11.08 | 0.46 | 0.06 | 0.775 | F 85% |
| 107 | 11.07 to 11.14 | 0.44 | 0.07 | 0.774 | F 83% |
| 108 | 11.22 to 11.30 | 0.57 | 0.06 | 0.768 | F 84% |
| 109 | 11.33 to 11.50 | 0.83 | 0.08 | 0.763 | F 64% |
| 110 | 11.51 to 11.60 | 0.64 | 0.11 | 0.758 | F 75% |
| 111 | 11.61 to 11.69 | 0.51 | 0.12 | 0.755 | F 83% |
| 112 | 11.68 to 11.77 | 0.56 | 0.12 | 0.752 | F 82% |
| 113 | 11.73 to 11.84 | 0.65 | 0.10 | 0.750 | F 79% |
| 114 | 11.93 to 12.05 | 0.79 | 0.15 | 0.742 | F 64% |
| 115 | 12.06 to 12.14 | 0.63 | 0.14 | 0.739 | F 73% |
| 116 | 12.27 to 12.33 | 0.49 | 0.03 | 0.731 | F 87% |
| 117 | 12.37 to 12.52 | 0.82 | 0.10 | 0.726 | F 54% |
| 118 | 12.54 to 12.61 | 0.64 | 0.08 | 0.721 | F 82% |
| 119 | 12.76 to 12.89 | 0.82 | 0.09 | 0.712 | F 55% |
| 120 | 12.89 to 13.07 | 0.78 | 0.05 | 0.707 | F 56% |
| 121 | 13.11 to 13.29 | 0.55 | 0.12 | 0.698 | F 71% |
| 122 | 13.22 to 13.35 | 0.45 | 0.05 | 0.695 | F 74% |
| 123 | 13.33 to 13.42 | 0.37 | 0.05 | 0.692 | F 81% |
| 124 | 13.41 to 13.50 | 0.37 | 0.06 | 0.689 | F 79% |
| 125 | 13.49 to 13.60 | 0.39 | 0.06 | 0.686 | F 78% |
| 126 | 13.60 to 13.67 | 0.49 | 0.09 | 0.682 | F 77% |
| 127 | 13.66 to 13.76 | 0.47 | 0.06 | 0.680 | F 78% |
| 128 | 13.71 to 13.84 | 0.45 | 0.05 | 0.677 | F 78% |
| 129 | 13.79 to 13.91 | 0.48 | 0.05 | 0.675 | F 80% |
| 130 | 13.86 to 14.02 | 0.50 | 0.04 | 0.672 | F 79% |
| 131 | 13.98 to 14.09 | 0.55 | 0.09 | 0.668 | F 72% |
| 132 | 14.06 to 14.16 | 0.45 | 0.09 | 0.665 | F 75% |
| 133 | 14.15 to 14.24 | 0.44 | 0.14 | 0.662 | F 75% |
| 134 | 14.21 to 14.31 | 0.71 | 0.12 | 0.659 | F 68% |
| 135 | 14.27 to 14.36 | 0.51 | 0.10 | 0.657 | F 78% |
| 136 | 14.34 to 14.41 | 0.49 | 0.10 | 0.655 | F 79% |
| 137 | 14.39 to 14.47 | 0.56 | 0.10 | 0.653 | F 76% |
| 138 | 14.44 to 14.52 | 0.54 | 0.06 | 0.651 | F 76% |
| 139 | 14.50 to 14.60 | 0.55 | 0.08 | 0.649 | F 73% |
| 140 | 14.57 to 14.67 | 0.57 | 0.08 | 0.646 | F 72% |
| 141 | 14.64 to 14.74 | 0.57 | 0.07 | 0.644 | F 73% |
| 142 | 14.68 to 14.82 | 0.59 | 0.08 | 0.641 | F 72% |
| 143 | 14.76 to 14.95 | 0.59 | 0.07 | 0.638 | F 73% |
| 144 | 14.85 to 15.03 | 0.64 | 0.11 | 0.634 | F 73% |
| 145 | 14.97 to 15.10 | 0.66 | 0.15 | 0.630 | F 72% |
| 146 | 15.08 to 15.29 | 0.61 | 0.08 | 0.626 | F 74% |
| 147 | 15.20 to 15.44 | 0.71 | 0.11 | 0.620 | F 69% |
| 148 | 15.34 to 15.60 | 0.95 | 0.10 | 0.614 | F 51% |
| 149 | 15.65 to 15.81 | 0.48 | 0.21 | 0.605 | F 48% |
| 150 | 15.73 to 15.89 | 0.44 | 0.15 | 0.602 | F 50% |
| 151 | 15.86 to 15.99 | 0.57 | 0.12 | 0.598 | F 50% |
| 152 | 15.99 to 16.13 | 0.67 | 0.18 | 0.593 | F 44% |
| 153 | 16.09 to 16.24 | 0.70 | 0.15 | 0.590 | F 43% |
| 154 | 16.20 to 16.34 | 0.75 | 0.17 | 0.585 | F 41% |
| 155 | 16.29 to 16.45 | 0.58 | 0.12 | 0.582 | F 45% |
| 156 | 16.39 to 16.60 | 0.54 | 0.08 | 0.577 | F 45% |
| 157 | 16.54 to 16.73 | 0.69 | 0.10 | 0.572 | F 43% |
| 158 | 16.73 to 16.89 | 0.71 | 0.09 | 0.566 | F 38% |
| 159 | 16.83 to 16.96 | 0.75 | 0.11 | 0.563 | Li 40% |
| 160 | 16.93 to 17.14 | 0.89 | 0.14 | 0.557 | Li 50% |
| 161 | 17.42 to 17.59 | 0.63 | 0.08 | 0.541 | Li 39% |
| 162 | 17.58 to 17.78 | 0.84 | 0.08 | 0.534 | Li 52% |
| 163 | 18.28 to 18.38 | 0.95 | 0.08 | 0.511 | Li 56% |
| 164 | 18.40 to 18.61 | 0.41 | 0.06 | 0.505 | F 58% |
| 165 | 18.63 to 18.72 | 0.33 | 0.04 | 0.499 | F 66% |
| 166 | 18.73 to 18.92 | 0.71 | 0.06 | 0.494 | Li 49% |
| 167 | 18.94 to 19.06 | 0.71 | 0.13 | 0.488 | Li 47% |
| 168 | 19.04 to 19.25 | 0.43 | 0.12 | 0.483 | F 63% |
| 169 | 19.14 to 19.51 | 0.40 | 0.07 | 0.477 | F 63% |
| 170 | 19.50 to 19.65 | 0.54 | 0.08 | 0.469 | F 53% |
| 171 | 19.64 to 19.85 | 0.57 | 0.07 | 0.462 | F 54% |
| 172 | 20.52 to 20.89 | 0.43 | 0.02 | 0.431 | Si 59% |
| 173 | 20.98 to 21.15 | 0.52 | 0.03 | 0.420 | Si 58% |
| 174 | 21.11 to 21.39 | 0.47 | 0.02 | 0.415 | Si 58% |
| 175 | 21.35 to 21.55 | 0.38 | 0.04 | 0.406 | Si 59% |
| 176 | 21.51 to 21.80 | 0.31 | 0.04 | 0.400 | Si 61% |
| 177 | 21.73 to 22.05 | 0.30 | 0.04 | 0.393 | Si 61% |
| 178 | 22.03 to 22.39 | 0.23 | 0.04 | 0.384 | Si 61% |
| 179 | 22.19 to 22.58 | 0.24 | 0.03 | 0.378 | Si 62% |
| 180 | 22.45 to 22.74 | 0.22 | 0.04 | 0.371 | Si 62% |
| 181 | 22.65 to 22.93 | 0.25 | 0.04 | 0.365 | Si 63% |
| 182 | 22.85 to 23.36 | 0.28 | 0.03 | 0.356 | Si 62% |
| 183 | 23.18 to 23.60 | 0.28 | 0.03 | 0.347 | Si 63% |
| 184 | 23.36 to 23.78 | 0.25 | 0.02 | 0.342 | Si 62% |
| 185 | 23.47 to 24.61 | 0.28 | 0.03 | 0.330 | Si 62% |
| 186 | 24.35 to 24.96 | 0.25 | 0.02 | 0.314 | Si 62% |
| 187 | 28.74 to 29.07 | 0.31 | 0.01 | 0.214 | O 80% |
| 188 | 29.15 to 29.45 | 0.17 | 0.01 | 0.206 | O 81% |
| 189 | 29.39 to 30.29 | 0.19 | 0.01 | 0.198 | O 78% |

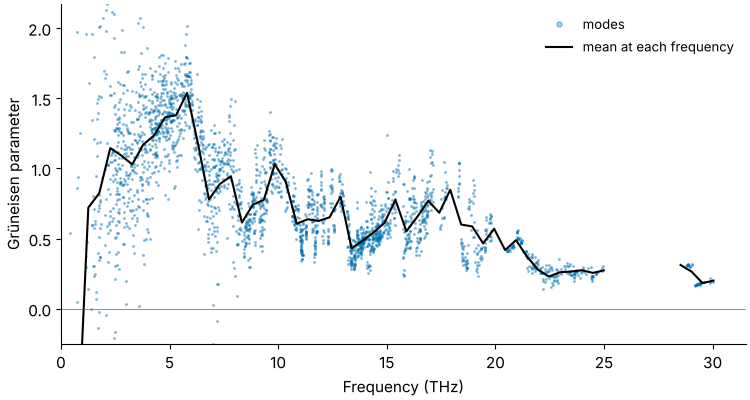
The volume Grüneisen parameters of 2,500 modes of F3 picked at random from the mesh, of which 33 lie outside the plot. A positive one softens as the crystal swells. Modes with a negative one hold 1.6% of the heat capacity at 300 K.

#### Expansion to first order

Warming at a fixed cell builds up a thermal pressure, positive in compression, whose slope with temperature is Σ c·γᵢ/V over the modes, where c is a mode's heat capacity. Letting the cell yield turns that into α = S·Σ c·γ/V. At 300 K, Cv = 2.3022 k per atom and V = 11.750 Å³ per atom, so Cv/V = 2.7052 MPa/K.

| Direction | γ, weighted by heat capacity | Thermal pressure's slope (MPa/K) | α (10⁻⁶/K) |
| --- | --- | --- | --- |
| xx | 0.591 | 1.597 | 4.75 |
| yy | 0.998 | 2.700 | 31.76 |
| zz | 0.999 | 2.701 | 21.11 |
| yz | −0.059 | −0.159 | −4.71 |
| xz | 0.009 | 0.024 | 6.57 |
| xy | 0.077 | 0.210 | 21.53 |

The first three add up to a volume coefficient of 57.6×10⁻⁶/K, and the shears are engineering strains. The tensor's principal values are 0.3, 21.7, 35.6×10⁻⁶/K. Zero-point motion alone swells the static cell by 1.46% in volume. The heat capacity at constant pressure adds T·V·α·C·α, which is 0.0398 k per atom at 300 K.

| T (K) | γ = αBV/Cv | α along a (10⁻⁶/K) | along b | along c | α volume | Volume over the static one (%) | Cp (J/(K mol of atoms)) |
| --- | --- | --- | --- | --- | --- | --- | --- |
| 30 | 0.626 | −9.18 | 10.33 | 4.38 | 3.40 | 1.465 | 1.457 |
| 40 | 0.787 | −8.99 | 12.16 | 6.47 | 7.14 | 1.471 | 2.438 |
| 50 | 0.870 | −8.37 | 13.92 | 8.43 | 11.22 | 1.480 | 3.469 |
| 75 | 0.939 | −6.20 | 17.66 | 12.47 | 20.92 | 1.520 | 6.000 |
| 100 | 0.936 | −4.04 | 20.41 | 15.48 | 28.93 | 1.583 | 8.334 |
| 125 | 0.914 | −2.16 | 22.51 | 17.80 | 35.41 | 1.664 | 10.452 |
| 150 | 0.891 | −0.57 | 24.18 | 19.65 | 40.70 | 1.759 | 12.346 |
| 200 | 0.853 | 1.88 | 26.65 | 22.37 | 48.59 | 1.984 | 15.455 |
| 250 | 0.826 | 3.57 | 28.32 | 24.20 | 53.94 | 2.241 | 17.767 |
| 300 | 0.807 | 4.75 | 29.48 | 25.46 | 57.62 | 2.520 | 19.472 |
| 350 | 0.795 | 5.59 | 30.29 | 26.35 | 60.21 | 2.815 | 20.742 |
| 400 | 0.785 | 6.20 | 30.88 | 26.99 | 62.08 | 3.121 | 21.705 |
| 450 | 0.778 | 6.66 | 31.31 | 27.46 | 63.46 | 3.435 | 22.451 |
| 500 | 0.773 | 7.01 | 31.64 | 27.82 | 64.51 | 3.755 | 23.043 |
| 600 | 0.766 | 7.49 | 32.09 | 28.31 | 65.95 | 4.408 | 23.919 |
| 700 | 0.762 | 7.80 | 32.38 | 28.63 | 66.86 | 5.072 | 24.540 |
| 800 | 0.759 | 8.01 | 32.57 | 28.84 | 67.48 | 5.744 | 25.012 |

Under 30 K the mesh is too coarse for the few modes that count. By 900 K the strain from warming has passed 1.7% in the mean or 3% in one direction, and a theory of first order gives no value.

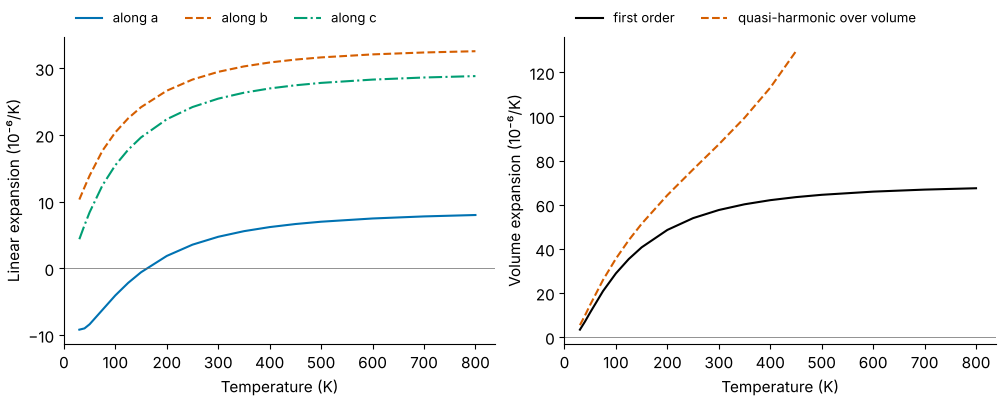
The coefficients of thermal expansion of F3, along the conventional cell's axes to first order (left) and of its volume (right). The first-order curves end before the strain from warming passes 1.7% in the mean or 3% in one direction. The quasi-harmonic curve ends where its least free energy leaves the volumes in the fit, or at 1,000 K.

#### The quasi-harmonic approximation over volume

At each of these volumes the cell's shape and the atoms were relaxed in the static potential, and the phonons were calculated again. Energies are in meV per atom, the static one being measured from the static minimum.

| Change (%) | Volume (Å³/atom) | Static energy | Static pressure (GPa) | Lowest mode (THz) | Mean (THz) | Phonons' free energy at 0 K | 300 K | 600 K | 900 K | In the fit |
| --- | --- | --- | --- | --- | --- | --- | --- | --- | --- | --- |
| −3.5 | 11.338 | 1.59 | 1.520 | 0.26 | 10.910 | 67.68 | 38.59 | −48.83 | −173.01 | no |
| −2.0 | 11.515 | 0.31 | 0.816 | 0.27 | 10.799 | 66.99 | 37.49 | −50.73 | −175.77 | no |
| −1.0 | 11.632 | 0.14 | 0.390 | 0.23 | 10.695 | 66.35 | 35.92 | −53.62 | −180.03 | yes |
| 0.0 | 11.750 | 0.00 | 0.000 | 0.25 | 10.631 | 65.95 | 35.33 | −54.63 | −181.49 | yes |
| 1.0 | 11.867 | 0.14 | −0.367 | 0.24 | 10.566 | 65.54 | 34.59 | −55.93 | −183.39 | yes |
| 2.0 | 11.985 | 0.53 | −0.707 | 0.25 | 10.502 | 65.15 | 33.87 | −57.20 | −185.24 | yes |
| 3.5 | 12.161 | 1.57 | −1.163 | 0.25 | 10.413 | 64.60 | 32.84 | −59.04 | −187.94 | yes |
| 5.0 | 12.337 | 3.06 | −1.542 | 0.21 | 10.330 | 64.08 | 31.69 | −61.13 | −191.02 | yes |
| 7.0 | 12.572 | 5.56 | −1.879 | 0.20 | 10.265 | 63.68 | 30.93 | −62.48 | −193.00 | no |
| 9.5 | 12.866 | 9.45 | −2.357 | 0.14 | 10.152 | 62.98 | 29.42 | −65.24 | −197.05 | no |

Modes that are imaginary or under 0.1 THz are left out of the sums, and take their entropy with them. So the fit uses the longest run of volumes round the static one in which a real lowest mode keeps a third of its frequency, the share that is left out changes by under 0.05%, the cell relaxed, and the results lie on smooth curves.

The static energy is fitted by a third-order Birch–Murnaghan curve, which gives the calculated pressures within 0.02 GPa, and the phonons' free energy by a parabola, which misses it at 300 K by at most 0.047 meV per atom. Their sum F is least at the equilibrium volume. There B = V·∂²F/∂V², α = (∂s/∂V)/B with s the entropy, and Cp = Cv + T·V·B·α².

| T (K) | Volume (Å³/atom) | B (GPa) | α volume (10⁻⁶/K) | The same to first order | Cp (J/(K mol of atoms)) |
| --- | --- | --- | --- | --- | --- |
| 0 | 11.9210 | 36.3 | 0.0 | 0.0 | 0.000 |
| 50 | 11.9238 | 35.7 | 14.7 | 11.2 | 3.549 |
| 75 | 11.9300 | 35.2 | 26.0 | 20.9 | 6.104 |
| 100 | 11.9392 | 34.5 | 35.6 | 28.9 | 8.451 |
| 125 | 11.9511 | 33.8 | 44.0 | 35.4 | 10.581 |
| 150 | 11.9654 | 33.0 | 51.4 | 40.7 | 12.485 |
| 200 | 12.0001 | 31.5 | 64.4 | 48.6 | 15.620 |
| 250 | 12.0423 | 29.8 | 76.0 | 53.9 | 17.973 |
| 300 | 12.0916 | 28.0 | 87.4 | 57.6 | 19.743 |
| 350 | 12.1482 | 26.1 | 99.4 | 60.2 | 21.115 |
| 400 | 12.2127 | 24.1 | 113.0 | 62.1 | 22.233 |
| 450 | 12.2869 | 22.0 | 129.6 | 63.5 | 23.213 |

By 500 K the least free energy has left the volumes in the fit, and no value is given.

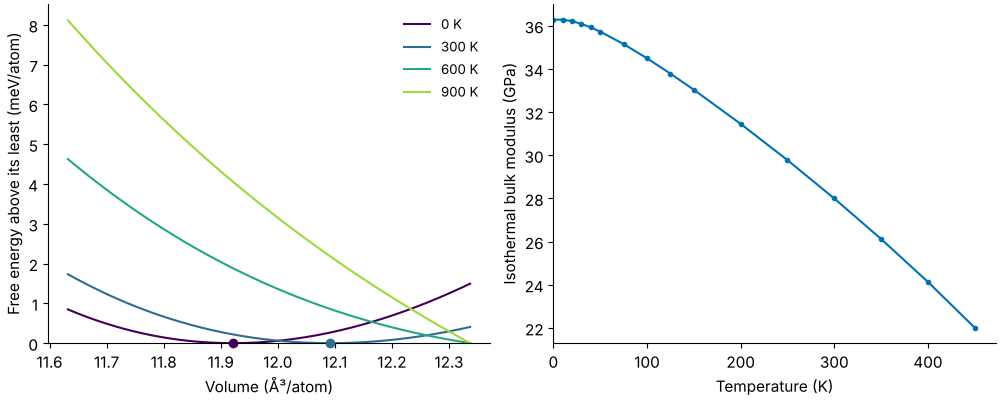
The fitted quasi-harmonic free energy of F3 against volume, each curve measured from its own lowest value, with a dot on each minimum that lies inside the range (left). The bulk modulus is the curvature at the minimum (right).

#### Error bars

A repeat of F3 in a supercell of 1638 atoms had atoms that moved by 0.46 Å under one sign of the yy strain and 0.06 Å under the other, and so fell into another minimum, so it gives no value, and the results are sensitive to those settings.

The fit over volume was repeated without an outer volume.

| Fit | B (GPa) | α volume (10⁻⁶/K) |
| --- | --- | --- |
| All volumes | 28.00 | 87.37 |
| Without the smallest | 29.61 | 82.57 |
| Without the largest | 28.93 | 83.03 |

| Value | Source | Arithmetic | Change |
| --- | --- | --- | --- |
| Volume expansion, first order (10⁻⁶/K) | the two theories | 87.37 − 57.62 | 29.75 |
| Volume expansion, quasi-harmonic over volume (10⁻⁶/K) | the two theories | 57.62 − 87.37 | −29.75 |
| Volume expansion, quasi-harmonic over volume (10⁻⁶/K) | the fit's range | 82.57 − 87.37 | −4.80 |
| Grüneisen parameter, αBV/Cv | the two theories | 29.75 × 0.0140, which is BV/Cv in 10⁶ K | 0.42 |
| Cp (J/(K mol of atoms)) | the expansion's bar | 2 × 29.75/57.62 × 0.33, which is Cp − Cv | 0.34 |
| Bulk modulus, quasi-harmonic over volume (GPa) | the fit's range | 29.61 − 28.00 | 1.61 |

A value's bar is the root of the sum of the squares of its changes, and at least one in the last place that is printed.

### The polymorph's values

| At 300 K | Value | Error bar | The bar covers |
| --- | --- | --- | --- |
| Volume expansion, first order (10⁻⁶/K) | 57.6 | ±29.8 | the two theories |
| Volume expansion, quasi-harmonic over volume (10⁻⁶/K) | 87.4 | ±30.1 | the two theories; the fit's range |
| Grüneisen parameter, αBV/Cv | 0.81 | ±0.42 | the two theories |
| Cp (J/(K mol of atoms)) | 19.47 | ±0.34 | the expansion's bar |
| Vibrational entropy (J/(K mol of atoms)) | 20.89 | not calculated | nothing |
| Static bulk modulus (GPa) | 37.9 | not calculated | nothing |
| Bulk modulus, quasi-harmonic over volume (GPa) | 28.0 | ±1.6 | the fit's range |
| Cp (J/(g K)) | 0.994 | ±0.017 | the expansion's bar |
| Debye temperature of the hot limit, from the mean square frequency (K) | 772 | not calculated | nothing |

The linear expansion of F3 at 300 K, to first order and in 10⁻⁶/K, is:

| Run | Along a | Along b | Along c | Least principal value | Middle | Greatest |
| --- | --- | --- | --- | --- | --- | --- |
| Main | 4.7 | 29.5 | 25.5 | 0.3 | 21.7 | 35.6 |

As a test, six supercells were drawn from the harmonic phonons' own distribution of displacements, with zero-point motion. This is the rms force that the harmonic constants miss in them, as a share of the whole, at the first of 100, 300 and 600 K where it passes 40%. The test's supercell is smaller than the phonons', and has harmonic constants of its own. A large share need not shift an element's mean frequency much.

| T (K) | All atoms of F3 | Li | O | F | Na | Si | K |
| --- | --- | --- | --- | --- | --- | --- | --- |
| 300 | 36% | 57% | 27% | 40% | 46% | 22% | 48% |
| 600 | 50% | 71% | 38% | 54% | 64% | 29% | 78% |

No bar covers anharmonicity beyond the quasi-harmonic level or the functional's error. A repeat of F3 in a supercell of 1638 atoms had atoms that moved by 0.46 Å under one sign of the yy strain and 0.06 Å under the other, and so fell into another minimum, so it gives no value, and the results are sensitive to those settings. In F3 50% of the rms force at 600 K isn't harmonic, so its values at that temperature and above are rough. For Li in F3 57% of the rms force isn't harmonic at 300 K, so that element's motion is rough from there. No separate long-range electric term is added to the phonons, so the splitting of longitudinal from transverse optical modes is missing at Γ and rough near it. Values above room temperature assume that the phase survives.

## Powder patterns and thermal motion of polymorph F3

DFT here is VASP in r²SCAN+rVV10.

The phonons here are calculated in the learned interatomic potential that was used for the structure search.

A powder pattern is how a laboratory would recognise the phase. The lines' places follow from the cell by Bragg's law, λ = 2d sin θ, and their strengths from the structure factor F = Σ f·exp(−2π² g·U·g)·exp(2πi g·r), summed over the atoms. Here g is the reciprocal vector of length 1/d, r an atom's place, U its tensor of mean square displacements, and f its scattering strength. For X-rays f starts at the atomic number and falls with sin θ/λ, and for neutrons it's a fixed length, which doesn't grow with the atomic number. Both come from standard tables for neutral, natural atoms. The wavelength is set to λ = 1.5406 Å (copper Kα₁) throughout.

Polymorph F3 is an ensemble of orderings, and the values are those of ordering F3-1 (P1, 63 atoms) alone. It stands for 96% of the weight at 300 K, which is its own and that of any other orderings that weren't calculated and are assigned to it. It is periodic, so disorder among the sites isn't included.

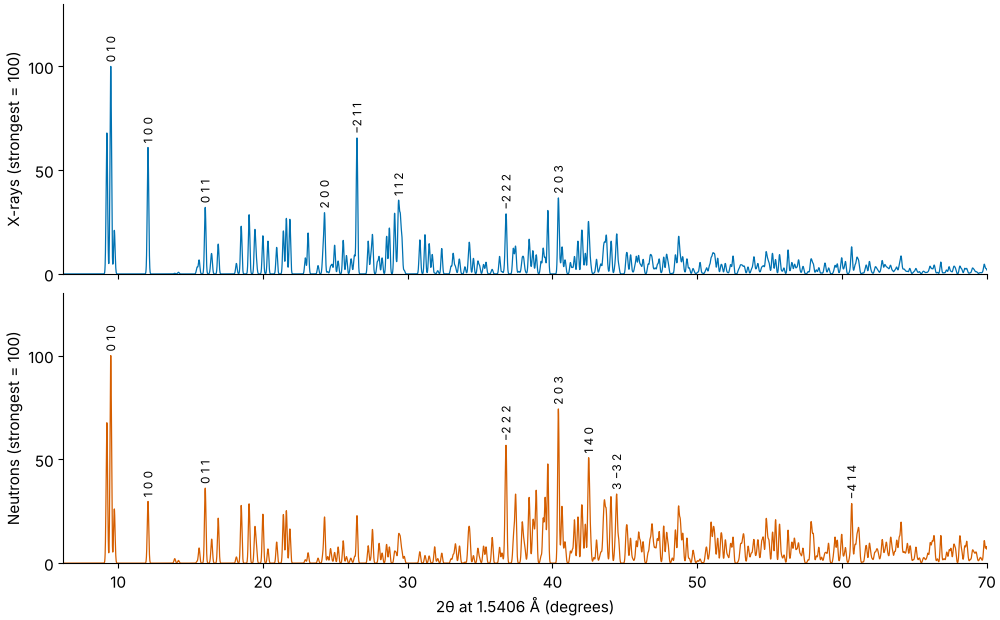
The calculated powder pattern of F3, for X-rays (top) and neutrons (bottom). Lines are given a full width of 0.12°, and some strong peaks are labelled, in the conventional cell of F3, by the reflection that adds the most at their top.

### Polymorph F3

DFT's static cell, in P1, has a = 7.437, b = 10.406 and c = 10.744 Å, with α = 116.2°, β = 96.3° and γ = 95.4°. The thermal strain comes from the learned potential's phonons in twelve strained cells. To first order it is the elastic compliance times Σ E·γ/V, where E is a mode's energy with its zero-point part, γ its Grüneisen tensor and V the volume. At 300 K that gives 0.41%, 1.13% and 1.04% along a, b and c. The cell then has a = 7.468, b = 10.523 and c = 10.855 Å, with α = 116.4°, β = 96.4° and γ = 95.0°, which is 2.5% larger in volume. The fractional coordinates are left as DFT's.

#### Thermal motion

An atom of mass m has U = Σ E·e·e*/(m·ω²), averaged over the mesh's wave vectors and summed over the branches, where E is a mode's energy with its zero-point part and e the atom's part of its eigenvector. These come from the learned potential's harmonic phonons, on a mesh of 8×6×6. A finite mesh misses a little of the longest waves' motion. At 300 K the distinct sites have the following, in Å², with B = 8π²U for the mean.

| Element and Wyckoff letter | x | y | z | Least U | Middle | Greatest | Mean U | B |
| --- | --- | --- | --- | --- | --- | --- | --- | --- |
| Li a | 0.1642 | 0.7418 | 0.1431 | 0.0127 | 0.0138 | 0.0372 | 0.0212 | 1.67 |
| Li a | 0.0752 | 0.9493 | 0.0704 | 0.0150 | 0.0189 | 0.0262 | 0.0200 | 1.58 |
| Li a | 0.7982 | 0.0764 | 0.3350 | 0.0136 | 0.0202 | 0.0246 | 0.0195 | 1.54 |
| Li a | 0.0060 | 0.0805 | 0.8733 | 0.0135 | 0.0141 | 0.0181 | 0.0152 | 1.20 |
| Li a | 0.4110 | 0.0431 | 0.2050 | 0.0131 | 0.0157 | 0.0646 | 0.0312 | 2.46 |
| Li a | 0.3501 | 0.1390 | 0.9841 | 0.0131 | 0.0153 | 0.0232 | 0.0172 | 1.36 |
| Li a | 0.7274 | 0.0775 | 0.0654 | 0.0140 | 0.0155 | 0.0177 | 0.0157 | 1.24 |
| Li a | 0.1124 | 0.8685 | 0.6304 | 0.0137 | 0.0178 | 0.0299 | 0.0205 | 1.62 |
| O a | 0.0284 | 0.5490 | 0.0333 | 0.0084 | 0.0134 | 0.0780 | 0.0333 | 2.63 |
| O a | 0.9171 | 0.0154 | 0.4638 | 0.0079 | 0.0120 | 0.0157 | 0.0118 | 0.93 |
| O a | 0.9857 | 0.4851 | 0.4292 | 0.0089 | 0.0112 | 0.0140 | 0.0114 | 0.90 |
| F a | 0.3673 | 0.6710 | 0.6838 | 0.0096 | 0.0213 | 0.0265 | 0.0191 | 1.51 |
| F a | 0.3651 | 0.3497 | 0.0429 | 0.0093 | 0.0219 | 0.0402 | 0.0238 | 1.88 |
| F a | 0.5977 | 0.8508 | 0.5771 | 0.0088 | 0.0202 | 0.0217 | 0.0169 | 1.33 |
| F a | 0.3276 | 0.0057 | 0.3491 | 0.0090 | 0.0167 | 0.0294 | 0.0184 | 1.45 |
| F a | 0.6227 | 0.6143 | 0.9034 | 0.0108 | 0.0219 | 0.0303 | 0.0210 | 1.66 |
| F a | 0.5586 | 0.2876 | 0.3276 | 0.0113 | 0.0221 | 0.0325 | 0.0220 | 1.73 |
| F a | 0.7363 | 0.5950 | 0.1097 | 0.0106 | 0.0175 | 0.0314 | 0.0198 | 1.56 |
| F a | 0.1907 | 0.1910 | 0.5086 | 0.0093 | 0.0180 | 0.0333 | 0.0202 | 1.59 |
| F a | 0.6335 | 0.8342 | 0.3566 | 0.0089 | 0.0195 | 0.0331 | 0.0205 | 1.62 |
| F a | 0.2582 | 0.4425 | 0.8877 | 0.0116 | 0.0249 | 0.0462 | 0.0276 | 2.18 |
| F a | 0.3164 | 0.4761 | 0.4541 | 0.0098 | 0.0171 | 0.0214 | 0.0161 | 1.27 |
| F a | 0.6911 | 0.4919 | 0.3039 | 0.0099 | 0.0172 | 0.0292 | 0.0188 | 1.48 |
| F a | 0.3469 | 0.6068 | 0.1404 | 0.0108 | 0.0162 | 0.0279 | 0.0183 | 1.45 |
| F a | 0.7296 | 0.3958 | 0.8789 | 0.0120 | 0.0182 | 0.0220 | 0.0174 | 1.37 |
| F a | 0.6392 | 0.0738 | 0.5623 | 0.0109 | 0.0161 | 0.0303 | 0.0191 | 1.51 |
| F a | 0.7024 | 0.5013 | 0.5350 | 0.0094 | 0.0192 | 0.0497 | 0.0261 | 2.06 |
| F a | 0.2142 | 0.6999 | 0.4907 | 0.0094 | 0.0145 | 0.0177 | 0.0138 | 1.09 |
| F a | 0.2288 | 0.9841 | 0.5482 | 0.0098 | 0.0161 | 0.0251 | 0.0170 | 1.34 |
| F a | 0.2517 | 0.1133 | 0.1176 | 0.0120 | 0.0145 | 0.0179 | 0.0148 | 1.17 |
| F a | 0.2792 | 0.8350 | 0.0611 | 0.0119 | 0.0131 | 0.0221 | 0.0157 | 1.24 |
| F a | 0.5827 | 0.1241 | 0.9476 | 0.0117 | 0.0147 | 0.0177 | 0.0147 | 1.16 |
| F a | 0.9010 | 0.9911 | 0.9645 | 0.0116 | 0.0137 | 0.0189 | 0.0147 | 1.16 |
| F a | 0.2162 | 0.0152 | 0.8100 | 0.0104 | 0.0146 | 0.0225 | 0.0158 | 1.25 |
| F a | 0.6381 | 0.9977 | 0.1725 | 0.0120 | 0.0127 | 0.0153 | 0.0133 | 1.05 |
| F a | 0.8786 | 0.7943 | 0.4993 | 0.0101 | 0.0156 | 0.0315 | 0.0190 | 1.50 |
| F a | 0.0479 | 0.2842 | 0.9413 | 0.0091 | 0.0198 | 0.0299 | 0.0196 | 1.55 |
| F a | 0.9049 | 0.7586 | 0.0409 | 0.0098 | 0.0227 | 0.0328 | 0.0218 | 1.72 |
| F a | 0.0312 | 0.0382 | 0.2713 | 0.0093 | 0.0153 | 0.0211 | 0.0152 | 1.20 |
| F a | 0.1526 | 0.4689 | 0.6348 | 0.0091 | 0.0135 | 0.0222 | 0.0149 | 1.18 |
| F a | 0.8249 | 0.2719 | 0.2193 | 0.0087 | 0.0168 | 0.0260 | 0.0172 | 1.36 |
| F a | 0.0811 | 0.8262 | 0.3087 | 0.0094 | 0.0137 | 0.0269 | 0.0167 | 1.32 |
| F a | 0.8726 | 0.0198 | 0.6939 | 0.0081 | 0.0207 | 0.0457 | 0.0248 | 1.96 |
| F a | 0.9002 | 0.5573 | 0.8137 | 0.0106 | 0.0202 | 0.0610 | 0.0306 | 2.42 |
| F a | 0.8313 | 0.2753 | 0.4498 | 0.0096 | 0.0177 | 0.0451 | 0.0241 | 1.90 |
| F a | 0.0578 | 0.7003 | 0.6733 | 0.0102 | 0.0139 | 0.0178 | 0.0140 | 1.10 |
| F a | 0.1454 | 0.4493 | 0.1884 | 0.0106 | 0.0263 | 0.0627 | 0.0332 | 2.62 |
| Na a | 0.4621 | 0.6307 | 0.3725 | 0.0170 | 0.0244 | 0.0342 | 0.0252 | 1.99 |
| Na a | 0.1382 | 0.2842 | 0.2791 | 0.0128 | 0.0247 | 0.0333 | 0.0236 | 1.86 |
| Na a | 0.6718 | 0.3580 | 0.0657 | 0.0132 | 0.0176 | 0.0283 | 0.0197 | 1.55 |
| Na a | 0.4725 | 0.0378 | 0.7198 | 0.0126 | 0.0168 | 0.0387 | 0.0227 | 1.79 |
| Na a | 0.5636 | 0.7706 | 0.1248 | 0.0136 | 0.0182 | 0.0241 | 0.0186 | 1.47 |
| Na a | 0.2125 | 0.6477 | 0.8529 | 0.0105 | 0.0290 | 0.0496 | 0.0297 | 2.35 |
| Na a | 0.9587 | 0.6216 | 0.3047 | 0.0120 | 0.0159 | 0.0241 | 0.0173 | 1.37 |
| Si a | 0.1706 | 0.5764 | 0.5549 | 0.0084 | 0.0097 | 0.0106 | 0.0096 | 0.75 |
| Si a | 0.7709 | 0.3915 | 0.3851 | 0.0086 | 0.0104 | 0.0110 | 0.0100 | 0.79 |
| Si a | 0.7610 | 0.9336 | 0.5195 | 0.0078 | 0.0089 | 0.0106 | 0.0091 | 0.72 |
| Si a | 0.1916 | 0.4463 | 0.0357 | 0.0077 | 0.0106 | 0.0125 | 0.0103 | 0.81 |
| Si a | 0.8273 | 0.5750 | 0.9632 | 0.0097 | 0.0119 | 0.0136 | 0.0118 | 0.93 |
| Si a | 0.1269 | 0.0104 | 0.4137 | 0.0073 | 0.0095 | 0.0116 | 0.0095 | 0.75 |
| K a | 0.4865 | 0.3740 | 0.6323 | 0.0159 | 0.0258 | 0.0967 | 0.0461 | 3.64 |
| K a | 0.7326 | 0.7516 | 0.7513 | 0.0151 | 0.0176 | 0.0230 | 0.0186 | 1.47 |
| K a | 0.9622 | 0.2822 | 0.6889 | 0.0105 | 0.0139 | 0.0207 | 0.0150 | 1.19 |

| T (K) | Mean U of Li | Mean U of O | Mean U of F | Mean U of Na | Mean U of Si | Mean U of K |
| --- | --- | --- | --- | --- | --- | --- |
| 0 | 0.0076 | 0.0036 | 0.0043 | 0.0050 | 0.0020 | 0.0042 |
| 100 | 0.0101 | 0.0075 | 0.0078 | 0.0088 | 0.0040 | 0.0097 |
| 200 | 0.0147 | 0.0131 | 0.0134 | 0.0154 | 0.0070 | 0.0180 |
| 300 | 0.0201 | 0.0188 | 0.0193 | 0.0224 | 0.0100 | 0.0266 |
| 400 | 0.0257 | 0.0247 | 0.0254 | 0.0295 | 0.0131 | 0.0353 |
| 600 | 0.0375 | 0.0366 | 0.0377 | 0.0440 | 0.0194 | 0.0527 |
| 900 | 0.0554 | 0.0545 | 0.0562 | 0.0657 | 0.0290 | 0.0789 |

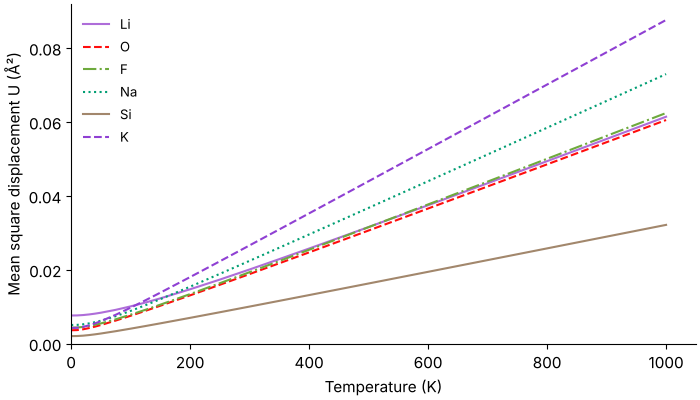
The harmonic mean square displacement along one direction in F3, averaged over directions and over each element's atoms. What remains at 0 K is zero-point motion.

#### The strongest X-ray line, worked through

For 0 1 0, d = 9.3138 Å, so 2θ = 9.49° and sin θ/λ = 0.0537 per Å. Each element's sum is over its atoms in the calculated cell of 63, and holds their phases and thermal factors.

| Element | f (electrons) | Sum, real part | Imaginary part |
| --- | --- | --- | --- |
| Li | 2.67 | 5.794 | 0.396 |
| O | 7.77 | −0.951 | −0.113 |
| F | 8.79 | −0.293 | −0.893 |
| Na | 10.52 | −1.739 | −1.220 |
| Si | 13.36 | −1.582 | −0.294 |
| K | 18.10 | −0.885 | 0.684 |

Adding f times each sum gives |F| = 51.4 electrons. The line's strength is |F|² times the number of equivalent reflections, 2, times the Lorentz and polarisation factor (1 + cos²2θ)/(sin²θ·cos θ) = 289.4. Neutrons have the same form without the factor 1 + cos²2θ.

#### Lines

From 2θ = 3.1° to 70°, 504 distinct reflections reach 1% of the strongest for X-rays or for neutrons. These are the 150 strongest. Reflections that overlap are listed apart.

| h k l | d (Å) | 2θ (°) | Equivalents | X-ray F (electrons) | X-ray strength (strongest = 100) | Neutron F (fm) | Neutron strength (strongest = 100) |
| --- | --- | --- | --- | --- | --- | --- | --- |
| 0 0 1 | 9.5853 | 9.22 | 2 | 41.1 | 67.9 | 28.5 | 67.6 |
| 0 1 0 | 9.3138 | 9.49 | 2 | 51.4 | 100.0 | 35.6 | 100.0 |
| 0 1 −1 | 9.0791 | 9.73 | 2 | 24.1 | 21.0 | 18.7 | 26.1 |
| 1 0 0 | 7.3330 | 12.06 | 2 | 51.1 | 60.9 | 24.6 | 29.7 |
| 1 −1 1 | 5.6794 | 15.59 | 2 | 21.9 | 6.7 | 15.7 | 7.3 |
| 0 1 1 | 5.5307 | 16.01 | 2 | 49.5 | 32.1 | 36.0 | 36.2 |
| 0 1 −2 | 5.3836 | 16.45 | 2 | 23.9 | 7.1 | 18.1 | 8.7 |
| 0 2 −1 | 5.2390 | 16.91 | 2 | 35.0 | 14.4 | 29.4 | 21.6 |
| 0 0 2 | 4.7926 | 18.50 | 2 | 48.5 | 23.0 | 36.3 | 27.8 |
| 0 2 0 | 4.6569 | 19.04 | 2 | 55.7 | 28.6 | 37.9 | 28.6 |
| 1 1 −2 | 4.5623 | 19.44 | 2 | 48.1 | 20.4 | 29.2 | 16.3 |
| 0 2 −2 | 4.5396 | 19.54 | 2 | 27.2 | 6.4 | 20.4 | 7.9 |
| 1 −2 1 | 4.4369 | 20.00 | 2 | 47.0 | 18.4 | 36.1 | 23.6 |
| 1 0 −2 | 4.3615 | 20.35 | 2 | 44.4 | 15.8 | 19.8 | 6.9 |
| 1 −2 0 | 4.2375 | 20.95 | 2 | 41.2 | 12.8 | 24.8 | 10.2 |
| 1 −1 2 | 4.1467 | 21.41 | 2 | 53.6 | 20.7 | 38.4 | 23.4 |
| 1 2 −1 | 4.1077 | 21.62 | 2 | 61.5 | 26.8 | 40.3 | 25.3 |
| 1 1 1 | 4.0629 | 21.86 | 2 | 61.7 | 26.3 | 32.9 | 16.5 |
| 1 2 −2 | 3.8756 | 22.93 | 2 | 35.1 | 7.7 | 10.9 | 1.6 |
| 1 −2 2 | 3.8442 | 23.12 | 2 | 56.6 | 19.7 | 19.1 | 5.0 |
| 1 2 0 | 3.6829 | 24.15 | 2 | 40.6 | 9.3 | 18.0 | 4.0 |
| 2 0 0 | 3.6665 | 24.26 | 2 | 71.6 | 28.5 | 41.9 | 21.8 |
| 2 −1 0 | 3.6061 | 24.67 | 2 | 24.7 | 3.3 | 23.9 | 6.9 |
| 0 1 −3 | 3.5659 | 24.95 | 2 | 51.3 | 13.8 | 20.9 | 5.2 |
| −1 1 2 | 3.5323 | 25.19 | 2 | 34.8 | 6.2 | 25.9 | 7.8 |
| −1 2 1 | 3.4846 | 25.54 | 2 | 43.2 | 9.3 | 23.4 | 6.2 |
| 0 2 −3 | 3.4840 | 25.55 | 2 | 37.1 | 6.9 | 20.2 | 4.6 |
| 0 3 −1 | 3.4546 | 25.77 | 2 | 42.5 | 8.9 | 16.8 | 3.1 |
| 1 1 −3 | 3.3825 | 26.33 | 2 | 40.1 | 7.5 | 17.2 | 3.2 |
| −2 1 1 | 3.3615 | 26.49 | 2 | 119.1 | 65.5 | 46.6 | 22.8 |
| 1 −3 1 | 3.2678 | 27.27 | 2 | 60.3 | 15.8 | 29.0 | 8.4 |
| 1 2 −3 | 3.2333 | 27.56 | 2 | 65.6 | 18.3 | 40.7 | 16.1 |
| 2 0 −2 | 3.1815 | 28.02 | 2 | 41.5 | 7.1 | 24.9 | 5.8 |
| 1 −3 2 | 3.1585 | 28.23 | 2 | 43.7 | 7.7 | 22.8 | 4.9 |
| 2 −2 0 | 3.1240 | 28.55 | 2 | 54.9 | 11.9 | 25.0 | 5.7 |
| 0 3 0 | 3.1046 | 28.73 | 2 | 75.4 | 22.1 | 29.4 | 7.8 |
| 1 −2 3 | 3.0670 | 29.09 | 2 | 87.1 | 28.7 | 24.3 | 5.2 |
| 1 3 −2 | 3.0406 | 29.35 | 2 | 61.7 | 14.1 | 9.9 | 0.8 |
| 1 1 2 | 3.0388 | 29.37 | 2 | 70.6 | 18.5 | 35.6 | 10.9 |
| 1 −3 0 | 3.0314 | 29.44 | 2 | 44.3 | 7.2 | 22.0 | 4.2 |
| 0 3 −3 | 3.0264 | 29.49 | 2 | 76.1 | 21.3 | 32.0 | 8.8 |
| 1 2 1 | 3.0158 | 29.60 | 2 | 66.3 | 16.1 | 25.3 | 5.4 |
| 2 −1 2 | 2.8988 | 30.82 | 2 | 52.0 | 9.0 | 22.5 | 4.0 |
| 2 2 −1 | 2.8953 | 30.86 | 2 | 50.7 | 8.6 | 15.3 | 1.8 |
| 2 2 −2 | 2.8651 | 31.19 | 2 | 68.9 | 15.5 | 20.8 | 3.3 |
| 2 −2 2 | 2.8397 | 31.48 | 2 | 64.2 | 13.2 | 20.5 | 3.2 |
| 2 1 1 | 2.8210 | 31.69 | 2 | 54.5 | 9.4 | 3.7 | 0.1 |
| 1 3 −3 | 2.8065 | 31.86 | 2 | 11.3 | 0.4 | 32.6 | 7.9 |
| 0 2 2 | 2.7653 | 32.35 | 2 | 61.0 | 11.2 | 15.7 | 1.8 |
| 2 0 2 | 2.7012 | 33.14 | 2 | 58.3 | 9.7 | 23.5 | 3.8 |
| 2 −3 1 | 2.6660 | 33.59 | 2 | 38.9 | 4.2 | 32.1 | 6.9 |
| 1 2 −4 | 2.6127 | 34.29 | 2 | 51.4 | 7.0 | 37.8 | 9.3 |
| 1 1 −4 | 2.5948 | 34.54 | 2 | 53.6 | 7.5 | 23.8 | 3.6 |
| 2 −3 0 | 2.5727 | 34.84 | 2 | 48.2 | 6.0 | 33.4 | 7.0 |
| 1 −4 2 | 2.5329 | 35.41 | 2 | 47.6 | 5.6 | 35.7 | 7.8 |
| 1 −4 1 | 2.5035 | 35.84 | 2 | 28.0 | 1.9 | 44.5 | 11.8 |
| 3 0 −1 | 2.4700 | 36.34 | 2 | 60.0 | 8.4 | 36.1 | 7.6 |
| 3 0 0 | 2.4443 | 36.74 | 2 | 24.0 | 1.3 | 43.9 | 11.0 |
| 1 3 −4 | 2.4432 | 36.76 | 2 | 55.6 | 7.0 | 43.0 | 10.5 |
| −2 2 2 | 2.4398 | 36.81 | 2 | 93.1 | 19.7 | 80.7 | 37.0 |
| −3 1 1 | 2.4099 | 37.28 | 2 | 67.4 | 10.0 | 31.2 | 5.4 |
| 2 −1 3 | 2.4063 | 37.34 | 2 | 39.6 | 3.4 | 43.0 | 10.2 |
| 1 0 −4 | 2.4000 | 37.44 | 2 | 69.6 | 10.6 | 64.2 | 22.7 |
| 1 −4 3 | 2.3977 | 37.48 | 2 | 34.5 | 2.6 | 45.5 | 11.4 |
| 1 −1 4 | 2.3718 | 37.90 | 2 | 45.0 | 4.3 | 54.6 | 16.0 |
| 2 3 −3 | 2.3445 | 38.36 | 2 | 63.3 | 8.3 | 51.5 | 14.0 |
| 1 3 1 | 2.3416 | 38.41 | 2 | 56.8 | 6.7 | 50.3 | 13.3 |
| 0 4 0 | 2.3285 | 38.64 | 2 | 71.1 | 10.3 | 54.9 | 15.7 |
| 2 −3 3 | 2.3236 | 38.72 | 2 | 16.0 | 0.5 | 44.1 | 10.1 |
| 1 4 −1 | 2.3183 | 38.81 | 2 | 23.1 | 1.1 | 41.0 | 8.7 |
| 3 1 −2 | 2.3143 | 38.88 | 2 | 63.8 | 8.2 | 77.2 | 30.6 |
| 3 −2 1 | 2.2875 | 39.36 | 2 | 78.3 | 12.0 | 64.3 | 20.8 |
| 3 1 0 | 2.2797 | 39.50 | 2 | 45.8 | 4.1 | 73.6 | 27.1 |
| 0 4 −4 | 2.2698 | 39.68 | 2 | 126.0 | 30.6 | 98.1 | 47.7 |
| −3 1 2 | 2.2317 | 40.38 | 2 | 49.9 | 4.6 | 47.9 | 11.0 |
| 2 0 3 | 2.2303 | 40.41 | 2 | 128.2 | 30.4 | 111.3 | 59.4 |
| 2 −4 2 | 2.2185 | 40.63 | 2 | 38.4 | 2.7 | 53.0 | 13.4 |
| −3 2 1 | 2.2166 | 40.67 | 2 | 76.8 | 10.7 | 57.0 | 15.4 |
| 2 3 0 | 2.2076 | 40.84 | 2 | 50.2 | 4.5 | 38.6 | 7.0 |
| 1 4 −4 | 2.1739 | 41.51 | 2 | 50.6 | 4.5 | 54.7 | 13.7 |
| 1 0 4 | 2.1725 | 41.53 | 2 | 49.2 | 4.2 | 41.3 | 7.8 |
| 1 −4 4 | 2.1627 | 41.73 | 2 | 68.5 | 8.1 | 45.8 | 9.5 |
| 3 2 −2 | 2.1604 | 41.78 | 2 | 74.3 | 9.5 | 57.7 | 15.1 |
| 3 2 −1 | 2.1491 | 42.01 | 2 | 85.0 | 12.3 | 63.7 | 18.2 |
| 3 −1 2 | 2.1465 | 42.06 | 2 | 71.5 | 8.6 | 46.7 | 9.8 |
| 1 2 −5 | 2.1363 | 42.27 | 2 | 76.9 | 9.9 | 64.9 | 18.7 |
| 1 4 0 | 2.1268 | 42.47 | 2 | 111.3 | 20.5 | 88.6 | 34.5 |
| −1 1 4 | 2.1236 | 42.54 | 2 | 73.6 | 8.9 | 76.7 | 25.8 |
| 2 −4 0 | 2.1187 | 42.64 | 2 | 46.2 | 3.5 | 44.3 | 8.6 |
| 0 1 4 | 2.0998 | 43.04 | 2 | 65.1 | 6.8 | 50.7 | 11.0 |
| 1 1 −5 | 2.0787 | 43.50 | 2 | 71.0 | 7.9 | 52.9 | 11.8 |
| 0 1 −5 | 2.0751 | 43.58 | 2 | 63.4 | 6.3 | 56.6 | 13.5 |
| 2 −2 4 | 2.0734 | 43.62 | 2 | 61.6 | 5.9 | 50.8 | 10.8 |
| −2 2 3 | 2.0699 | 43.70 | 2 | 67.9 | 7.2 | 57.0 | 13.6 |
| 3 2 −3 | 2.0683 | 43.73 | 2 | 84.4 | 11.0 | 50.8 | 10.8 |
| 0 4 1 | 2.0565 | 44.00 | 2 | 57.2 | 5.0 | 65.1 | 17.5 |
| 2 4 −2 | 2.0538 | 44.06 | 2 | 46.8 | 3.3 | 42.2 | 7.3 |
| −2 3 2 | 2.0534 | 44.07 | 2 | 81.6 | 10.1 | 60.2 | 14.9 |
| 2 4 −3 | 2.0379 | 44.42 | 2 | 57.1 | 4.9 | 51.1 | 10.6 |
| 3 −3 2 | 2.0366 | 44.45 | 2 | 95.4 | 13.6 | 68.0 | 18.8 |
| 2 2 2 | 2.0315 | 44.57 | 2 | 40.3 | 2.4 | 42.9 | 7.4 |
| 0 5 −1 | 2.0094 | 45.08 | 2 | 62.1 | 5.6 | 53.4 | 11.3 |
| 1 −5 1 | 2.0060 | 45.16 | 2 | 52.7 | 4.0 | 46.8 | 8.7 |
| 2 4 −1 | 1.9799 | 45.79 | 2 | 76.4 | 8.2 | 52.1 | 10.4 |
| 0 5 −4 | 1.9736 | 45.95 | 2 | 72.4 | 7.3 | 58.4 | 13.1 |
| −3 3 1 | 1.9690 | 46.06 | 2 | 49.9 | 3.4 | 48.8 | 9.1 |
| 2 2 −5 | 1.9611 | 46.26 | 2 | 63.8 | 5.6 | 50.3 | 9.6 |
| 1 0 −5 | 1.9361 | 46.89 | 2 | 56.2 | 4.2 | 57.8 | 12.4 |
| 2 −4 4 | 1.9221 | 47.25 | 2 | 54.5 | 3.9 | 44.5 | 7.2 |
| 1 −5 4 | 1.9177 | 47.37 | 2 | 53.7 | 3.7 | 48.0 | 8.4 |
| 0 0 5 | 1.9171 | 47.38 | 2 | 51.0 | 3.4 | 42.4 | 6.5 |
| 1 −4 5 | 1.9055 | 47.69 | 2 | 49.8 | 3.2 | 48.4 | 8.4 |
| 3 3 −1 | 1.8987 | 47.87 | 2 | 75.8 | 7.3 | 56.3 | 11.3 |
| 1 5 −4 | 1.8941 | 47.99 | 2 | 54.9 | 3.8 | 45.4 | 7.3 |
| 3 2 1 | 1.8688 | 48.68 | 2 | 63.7 | 4.9 | 56.1 | 10.9 |
| 2 −5 1 | 1.8681 | 48.70 | 2 | 54.0 | 3.5 | 49.0 | 8.3 |
| 2 0 4 | 1.8673 | 48.73 | 2 | 89.4 | 9.7 | 48.1 | 8.0 |
| 3 −4 2 | 1.8644 | 48.81 | 2 | 64.5 | 5.0 | 58.7 | 11.9 |
| 0 5 0 | 1.8628 | 48.85 | 2 | 52.5 | 3.3 | 51.7 | 9.2 |
| 2 −5 3 | 1.8571 | 49.01 | 2 | 69.7 | 5.8 | 57.1 | 11.2 |
| −1 2 4 | 1.8476 | 49.28 | 2 | 67.6 | 5.4 | 50.1 | 8.5 |
| 4 1 −2 | 1.7908 | 50.95 | 2 | 72.9 | 5.8 | 75.2 | 18.2 |
| 2 4 −5 | 1.7858 | 51.11 | 2 | 62.0 | 4.2 | 55.9 | 10.0 |
| 4 −2 1 | 1.7760 | 51.41 | 2 | 73.5 | 5.8 | 53.1 | 8.9 |
| 2 −2 5 | 1.7689 | 51.63 | 2 | 54.4 | 3.1 | 59.4 | 11.1 |
| −2 2 4 | 1.7661 | 51.72 | 2 | 41.3 | 1.8 | 47.2 | 7.0 |
| −2 4 2 | 1.7423 | 52.48 | 2 | 39.0 | 1.6 | 47.7 | 7.0 |
| 4 −3 1 | 1.6991 | 53.92 | 2 | 86.2 | 7.1 | 57.0 | 9.5 |
| 2 2 −6 | 1.6913 | 54.19 | 2 | 64.5 | 4.0 | 54.8 | 8.7 |
| 3 2 2 | 1.6810 | 54.55 | 2 | 49.4 | 2.3 | 53.8 | 8.3 |
| 1 4 2 | 1.6750 | 54.76 | 2 | 86.3 | 6.9 | 74.0 | 15.7 |
| 1 −4 6 | 1.6695 | 54.96 | 2 | 55.7 | 2.9 | 53.4 | 8.1 |
| 3 −5 1 | 1.6626 | 55.20 | 2 | 81.8 | 6.1 | 64.8 | 11.9 |
| 0 6 −1 | 1.6570 | 55.40 | 2 | 73.8 | 4.9 | 71.3 | 14.3 |
| −3 3 3 | 1.6265 | 56.53 | 2 | 75.5 | 4.9 | 58.1 | 9.2 |
| 2 −5 5 | 1.6213 | 56.73 | 2 | 66.7 | 3.8 | 53.2 | 7.6 |
| 4 1 −4 | 1.6145 | 56.99 | 2 | 82.1 | 5.7 | 54.9 | 8.1 |
| 1 5 1 | 1.5883 | 58.02 | 2 | 46.6 | 1.8 | 64.3 | 10.8 |
| 4 −4 2 | 1.5629 | 59.06 | 2 | 48.7 | 1.9 | 52.1 | 6.9 |
| −3 1 5 | 1.5483 | 59.67 | 2 | 78.4 | 4.7 | 65.9 | 10.9 |
| 0 2 5 | 1.5412 | 59.98 | 2 | 67.4 | 3.4 | 54.5 | 7.4 |
| −4 1 4 | 1.5253 | 60.66 | 2 | 89.8 | 6.0 | 64.0 | 10.0 |
| 4 2 1 | 1.5244 | 60.70 | 2 | 65.6 | 3.2 | 64.1 | 10.0 |
| −3 5 1 | 1.5147 | 61.14 | 2 | 58.3 | 2.5 | 59.8 | 8.6 |
| 3 3 2 | 1.4980 | 61.89 | 2 | 89.6 | 5.7 | 61.0 | 8.8 |
| −5 1 2 | 1.4584 | 63.77 | 2 | 57.8 | 2.2 | 56.9 | 7.3 |
| 3 −6 0 | 1.4125 | 66.10 | 2 | 59.8 | 2.2 | 55.9 | 6.7 |
| 4 4 −1 | 1.4075 | 66.36 | 2 | 70.9 | 3.0 | 60.3 | 7.8 |
| −5 1 3 | 1.3989 | 66.82 | 2 | 71.8 | 3.1 | 57.8 | 7.1 |
| 2 −4 7 | 1.3669 | 68.60 | 2 | 60.5 | 2.1 | 59.3 | 7.2 |

### Limits

As a test, six supercells were drawn from the harmonic phonons' own distribution of displacements, with zero-point motion. This is the rms force that the harmonic constants miss in them, as a share of the whole, at the first of 100, 300 and 600 K where it passes 40%. The test's supercell is smaller than the phonons', and has harmonic constants of its own. A large share need not shift an element's mean frequency much.

| T (K) | All atoms of F3 | Li | O | F | Na | Si | K |
| --- | --- | --- | --- | --- | --- | --- | --- |
| 300 | 36% | 57% | 27% | 40% | 46% | 22% | 48% |
| 600 | 50% | 71% | 38% | 54% | 64% | 29% | 78% |

Texture, absorption, anomalous scattering and diffuse scattering are left out. Each ordering is periodic, so lines that come only from its order would be weaker, broader or absent in a disordered sample. In F3 50% of the rms force at 600 K isn't harmonic, so its values at that temperature and above are rough. For Li in F3 57% of the rms force isn't harmonic at 300 K, so that element's motion is rough from there. No separate long-range electric term is added to the phonons, so the splitting of longitudinal from transverse optical modes is missing at Γ and rough near it.

## Local structure and the atoms' vibrations of polymorph F3

The phonons here are calculated in the learned interatomic potential that was used for the structure search.

Total scattering and X-ray absorption fine structure see distances between atoms, blurred by vibration. Neighbours tend to move together, so the blur is less than their separate motions would give. For two atoms joined by the unit vector d, the mean square relative displacement is σ² = d·U₁·d + d·U₂·d − 2⟨(d·u₁)(d·u₂)⟩, where U is an atom's own mean square displacement and the last term is summed over all the phonons with their phases.

Polymorph F3 is an ensemble of orderings, and the values are those of ordering F3-1 (P1, 63 atoms) alone. It stands for 96% of the weight at 300 K, which is its own and that of any other orderings that weren't calculated and are assigned to it. It is periodic, so disorder among the sites isn't included.

### Polymorph F3

The phonons are the learned potential's, from a supercell of 3402 atoms and a mesh of 8×6×6 wave vectors. Distances are those of its static structure, with no thermal expansion.

#### Near contacts

Each row is a set of contacts that symmetry makes equal, in the first shell of its two elements. Two elements are listed if their shortest distance is within 1.25 times the larger of their nearest-neighbour distances. A shell ends at the widest gap in their distances that begins within 1.35 times the shortest. σ² is in Å². The last column is the share of the two atoms' separate motion at 300 K that their moving together removes.

| Pair | Length (Å) | In the primitive cell | σ² at 20 K | σ² at 100 K | σ² at 200 K | σ² at 300 K | σ² at 450 K | σ² at 600 K | Correlation |
| --- | --- | --- | --- | --- | --- | --- | --- | --- | --- |
| Li–O | 1.915 | 1 | 0.0069 | 0.0071 | 0.0079 | 0.0093 | 0.0120 | 0.0150 | 67% |
| Li–O | 1.932 | 1 | 0.0069 | 0.0071 | 0.0080 | 0.0095 | 0.0122 | 0.0153 | 67% |
| Li–F | 1.784 | 1 | 0.0059 | 0.0060 | 0.0064 | 0.0072 | 0.0090 | 0.0111 | 73% |
| Li–F | 1.786 | 1 | 0.0059 | 0.0060 | 0.0064 | 0.0072 | 0.0089 | 0.0110 | 72% |
| Li–F | 1.801 | 1 | 0.0061 | 0.0062 | 0.0068 | 0.0077 | 0.0097 | 0.0120 | 72% |
| Li–F | 1.806 | 1 | 0.0059 | 0.0061 | 0.0066 | 0.0075 | 0.0094 | 0.0116 | 68% |
| Li–F | 1.810 | 1 | 0.0064 | 0.0065 | 0.0071 | 0.0081 | 0.0103 | 0.0128 | 72% |
| Li–F | 1.818 | 1 | 0.0066 | 0.0066 | 0.0072 | 0.0082 | 0.0104 | 0.0129 | 69% |
| Li–F | 1.824 | 1 | 0.0066 | 0.0067 | 0.0074 | 0.0086 | 0.0110 | 0.0138 | 70% |
| Li–F | 1.826 | 1 | 0.0067 | 0.0068 | 0.0074 | 0.0086 | 0.0109 | 0.0136 | 69% |
| Li–F | 1.828 | 1 | 0.0065 | 0.0066 | 0.0073 | 0.0085 | 0.0108 | 0.0134 | 68% |
| Li–F | 1.830 | 1 | 0.0068 | 0.0069 | 0.0075 | 0.0088 | 0.0112 | 0.0140 | 70% |
| Li–F | 1.832 | 1 | 0.0069 | 0.0071 | 0.0078 | 0.0092 | 0.0119 | 0.0149 | 65% |
| Li–F | 1.842 | 1 | 0.0072 | 0.0073 | 0.0080 | 0.0094 | 0.0122 | 0.0152 | 70% |
| Li–F | 1.843 | 1 | 0.0071 | 0.0072 | 0.0080 | 0.0094 | 0.0121 | 0.0152 | 67% |
| Li–F | 1.848 | 1 | 0.0069 | 0.0071 | 0.0078 | 0.0091 | 0.0117 | 0.0147 | 67% |
| Li–F | 1.855 | 1 | 0.0071 | 0.0074 | 0.0084 | 0.0100 | 0.0131 | 0.0165 | 76% |
| Li–F | 1.860 | 1 | 0.0073 | 0.0075 | 0.0086 | 0.0103 | 0.0135 | 0.0170 | 56% |
| Li–F | 1.870 | 1 | 0.0075 | 0.0078 | 0.0088 | 0.0105 | 0.0138 | 0.0175 | 58% |
| Li–F | 1.880 | 1 | 0.0084 | 0.0085 | 0.0098 | 0.0119 | 0.0159 | 0.0201 | 70% |
| Li–F | 1.908 | 1 | 0.0077 | 0.0081 | 0.0094 | 0.0115 | 0.0153 | 0.0194 | 52% |
| Li–F | 1.915 | 1 | 0.0081 | 0.0084 | 0.0099 | 0.0122 | 0.0164 | 0.0209 | 54% |
| Li–F | 1.944 | 1 | 0.0095 | 0.0099 | 0.0121 | 0.0153 | 0.0209 | 0.0269 | 60% |
| Li–F | 1.949 | 1 | 0.0087 | 0.0097 | 0.0123 | 0.0158 | 0.0217 | 0.0280 | 65% |
| Li–F | 1.963 | 1 | 0.0094 | 0.0100 | 0.0124 | 0.0159 | 0.0217 | 0.0280 | 52% |
| Li–F | 1.981 | 1 | 0.0095 | 0.0100 | 0.0123 | 0.0157 | 0.0215 | 0.0277 | 43% |
| Li–F | 2.014 | 1 | 0.0109 | 0.0119 | 0.0156 | 0.0205 | 0.0287 | 0.0373 | 47% |
| Li–F | 2.021 | 1 | 0.0108 | 0.0120 | 0.0158 | 0.0208 | 0.0292 | 0.0379 | 37% |
| Li–F | 2.022 | 1 | 0.0103 | 0.0113 | 0.0145 | 0.0190 | 0.0264 | 0.0342 | 41% |
| Li–F | 2.028 | 1 | 0.0172 | 0.0248 | 0.0400 | 0.0569 | 0.0833 | 0.1100 | 25% |
| Li–F | 2.033 | 1 | 0.0121 | 0.0149 | 0.0216 | 0.0296 | 0.0423 | 0.0554 | 24% |
| Li–F | 2.035 | 1 | 0.0113 | 0.0130 | 0.0179 | 0.0239 | 0.0338 | 0.0441 | 41% |
| Li–F | 2.064 | 1 | 0.0134 | 0.0154 | 0.0220 | 0.0301 | 0.0430 | 0.0564 | 35% |
| Li–F | 2.137 | 1 | 0.0166 | 0.0216 | 0.0338 | 0.0476 | 0.0693 | 0.0914 | 19% |
| Li–F | 2.147 | 1 | 0.0120 | 0.0167 | 0.0255 | 0.0355 | 0.0512 | 0.0673 | 7% |
| Na–O | 2.360 | 1 | 0.0061 | 0.0071 | 0.0098 | 0.0132 | 0.0187 | 0.0244 | 47% |
| Na–O | 2.492 | 1 | 0.0073 | 0.0091 | 0.0137 | 0.0190 | 0.0274 | 0.0360 | 29% |
| Na–O | 2.794 | 1 | 0.0158 | 0.0423 | 0.0798 | 0.1182 | 0.1761 | 0.2343 | −28% |
| Na–O | 2.984 | 1 | 0.0182 | 0.0504 | 0.0959 | 0.1423 | 0.2123 | 0.2825 | −43% |
| Si–O | 1.677 | 1 | 0.0020 | 0.0020 | 0.0021 | 0.0022 | 0.0026 | 0.0030 | 88% |
| Si–O | 1.683 | 1 | 0.0020 | 0.0020 | 0.0021 | 0.0022 | 0.0026 | 0.0030 | 86% |
| Si–O | 1.687 | 1 | 0.0020 | 0.0020 | 0.0021 | 0.0023 | 0.0027 | 0.0031 | 89% |
| Si–O | 1.692 | 1 | 0.0020 | 0.0021 | 0.0022 | 0.0024 | 0.0028 | 0.0032 | 86% |
| Si–O | 1.693 | 1 | 0.0020 | 0.0021 | 0.0022 | 0.0024 | 0.0028 | 0.0033 | 89% |
| Si–O | 1.700 | 1 | 0.0021 | 0.0021 | 0.0022 | 0.0024 | 0.0028 | 0.0033 | 87% |
| K–O | 2.741 | 1 | 0.0057 | 0.0072 | 0.0106 | 0.0147 | 0.0211 | 0.0278 | 40% |
| Na–F | 2.188 | 1 | 0.0055 | 0.0058 | 0.0074 | 0.0096 | 0.0134 | 0.0173 | 68% |
| Na–F | 2.189 | 1 | 0.0053 | 0.0056 | 0.0071 | 0.0092 | 0.0128 | 0.0165 | 66% |
| Na–F | 2.190 | 1 | 0.0052 | 0.0056 | 0.0070 | 0.0091 | 0.0126 | 0.0163 | 62% |
| Na–F | 2.207 | 1 | 0.0055 | 0.0059 | 0.0075 | 0.0099 | 0.0138 | 0.0179 | 63% |
| Na–F | 2.221 | 1 | 0.0056 | 0.0060 | 0.0079 | 0.0105 | 0.0147 | 0.0191 | 74% |
| Na–F | 2.222 | 1 | 0.0053 | 0.0058 | 0.0076 | 0.0100 | 0.0140 | 0.0181 | 59% |
| Na–F | 2.234 | 1 | 0.0053 | 0.0060 | 0.0082 | 0.0109 | 0.0153 | 0.0200 | 57% |
| Na–F | 2.245 | 1 | 0.0061 | 0.0066 | 0.0089 | 0.0118 | 0.0167 | 0.0218 | 57% |
| Na–F | 2.251 | 1 | 0.0061 | 0.0069 | 0.0095 | 0.0128 | 0.0181 | 0.0237 | 69% |
| Na–F | 2.257 | 1 | 0.0065 | 0.0077 | 0.0112 | 0.0154 | 0.0221 | 0.0290 | 65% |
| Na–F | 2.271 | 1 | 0.0064 | 0.0079 | 0.0116 | 0.0160 | 0.0230 | 0.0301 | 64% |
| Na–F | 2.277 | 1 | 0.0062 | 0.0073 | 0.0106 | 0.0146 | 0.0208 | 0.0273 | 50% |
| Na–F | 2.287 | 1 | 0.0067 | 0.0076 | 0.0108 | 0.0147 | 0.0210 | 0.0275 | 51% |
| Na–F | 2.289 | 1 | 0.0065 | 0.0079 | 0.0115 | 0.0158 | 0.0226 | 0.0297 | 59% |
| Na–F | 2.291 | 1 | 0.0071 | 0.0089 | 0.0135 | 0.0189 | 0.0273 | 0.0359 | 65% |
| Na–F | 2.296 | 1 | 0.0065 | 0.0077 | 0.0112 | 0.0153 | 0.0220 | 0.0288 | 52% |
| Na–F | 2.298 | 1 | 0.0066 | 0.0082 | 0.0120 | 0.0165 | 0.0238 | 0.0312 | 58% |
| Na–F | 2.298 | 1 | 0.0062 | 0.0075 | 0.0109 | 0.0149 | 0.0214 | 0.0280 | 48% |
| Na–F | 2.303 | 1 | 0.0069 | 0.0086 | 0.0128 | 0.0177 | 0.0255 | 0.0336 | 56% |
| Na–F | 2.303 | 1 | 0.0069 | 0.0082 | 0.0119 | 0.0163 | 0.0235 | 0.0308 | 56% |
| Na–F | 2.329 | 1 | 0.0071 | 0.0085 | 0.0126 | 0.0174 | 0.0251 | 0.0330 | 57% |
| Na–F | 2.330 | 1 | 0.0071 | 0.0084 | 0.0123 | 0.0170 | 0.0245 | 0.0321 | 60% |
| Na–F | 2.335 | 1 | 0.0070 | 0.0090 | 0.0138 | 0.0194 | 0.0280 | 0.0369 | 49% |
| Na–F | 2.344 | 1 | 0.0081 | 0.0106 | 0.0167 | 0.0235 | 0.0342 | 0.0452 | 73% |
| Na–F | 2.354 | 1 | 0.0077 | 0.0097 | 0.0149 | 0.0209 | 0.0304 | 0.0400 | 58% |
| Na–F | 2.358 | 1 | 0.0073 | 0.0090 | 0.0135 | 0.0187 | 0.0271 | 0.0356 | 42% |
| Na–F | 2.361 | 1 | 0.0077 | 0.0098 | 0.0151 | 0.0211 | 0.0307 | 0.0404 | 45% |
| Na–F | 2.367 | 1 | 0.0074 | 0.0093 | 0.0141 | 0.0197 | 0.0285 | 0.0375 | 42% |
| Na–F | 2.374 | 1 | 0.0078 | 0.0108 | 0.0171 | 0.0241 | 0.0352 | 0.0464 | 56% |
| Na–F | 2.378 | 1 | 0.0088 | 0.0124 | 0.0202 | 0.0289 | 0.0423 | 0.0559 | 52% |
| Na–F | 2.388 | 1 | 0.0076 | 0.0093 | 0.0140 | 0.0195 | 0.0282 | 0.0372 | 39% |
| Na–F | 2.390 | 1 | 0.0083 | 0.0105 | 0.0163 | 0.0230 | 0.0335 | 0.0441 | 42% |
| Na–F | 2.420 | 1 | 0.0094 | 0.0130 | 0.0213 | 0.0304 | 0.0446 | 0.0590 | 38% |
| Na–F | 2.431 | 1 | 0.0096 | 0.0131 | 0.0211 | 0.0301 | 0.0441 | 0.0583 | 31% |
| Na–F | 2.431 | 1 | 0.0086 | 0.0118 | 0.0189 | 0.0269 | 0.0393 | 0.0519 | 36% |
| Na–F | 2.434 | 1 | 0.0081 | 0.0115 | 0.0185 | 0.0263 | 0.0384 | 0.0508 | 29% |
| Na–F | 2.442 | 1 | 0.0091 | 0.0123 | 0.0198 | 0.0281 | 0.0412 | 0.0544 | 30% |
| Na–F | 2.476 | 1 | 0.0101 | 0.0162 | 0.0275 | 0.0398 | 0.0587 | 0.0777 | 10% |
| Na–F | 2.482 | 1 | 0.0105 | 0.0156 | 0.0264 | 0.0381 | 0.0562 | 0.0744 | 28% |
| Na–F | 2.613 | 1 | 0.0100 | 0.0156 | 0.0264 | 0.0381 | 0.0560 | 0.0742 | 8% |
| Na–F | 2.822 | 1 | 0.0114 | 0.0189 | 0.0330 | 0.0479 | 0.0708 | 0.0940 | 2% |
| Na–F | 2.875 | 1 | 0.0161 | 0.0356 | 0.0662 | 0.0978 | 0.1456 | 0.1937 | −23% |
| Si–F | 1.671 | 1 | 0.0021 | 0.0021 | 0.0022 | 0.0023 | 0.0027 | 0.0032 | 88% |
| Si–F | 1.673 | 1 | 0.0021 | 0.0022 | 0.0022 | 0.0024 | 0.0028 | 0.0033 | 87% |
| Si–F | 1.678 | 1 | 0.0022 | 0.0022 | 0.0022 | 0.0024 | 0.0029 | 0.0034 | 87% |
| Si–F | 1.679 | 1 | 0.0021 | 0.0022 | 0.0022 | 0.0024 | 0.0028 | 0.0033 | 90% |
| Si–F | 1.687 | 1 | 0.0022 | 0.0022 | 0.0023 | 0.0025 | 0.0030 | 0.0036 | 89% |
| Si–F | 1.688 | 1 | 0.0022 | 0.0022 | 0.0023 | 0.0025 | 0.0030 | 0.0036 | 86% |
| Si–F | 1.688 | 1 | 0.0022 | 0.0023 | 0.0024 | 0.0026 | 0.0031 | 0.0037 | 90% |
| Si–F | 1.690 | 1 | 0.0022 | 0.0023 | 0.0023 | 0.0025 | 0.0030 | 0.0036 | 88% |
| Si–F | 1.691 | 1 | 0.0023 | 0.0023 | 0.0025 | 0.0027 | 0.0033 | 0.0040 | 87% |
| Si–F | 1.691 | 1 | 0.0023 | 0.0023 | 0.0024 | 0.0026 | 0.0032 | 0.0038 | 88% |
| Si–F | 1.697 | 1 | 0.0023 | 0.0023 | 0.0024 | 0.0026 | 0.0031 | 0.0037 | 87% |
| Si–F | 1.697 | 1 | 0.0023 | 0.0023 | 0.0024 | 0.0026 | 0.0031 | 0.0037 | 88% |
| Si–F | 1.698 | 1 | 0.0023 | 0.0023 | 0.0024 | 0.0027 | 0.0032 | 0.0038 | 89% |
| Si–F | 1.700 | 1 | 0.0023 | 0.0023 | 0.0024 | 0.0026 | 0.0032 | 0.0038 | 85% |
| Si–F | 1.700 | 1 | 0.0023 | 0.0023 | 0.0024 | 0.0026 | 0.0031 | 0.0038 | 87% |
| Si–F | 1.700 | 1 | 0.0023 | 0.0023 | 0.0024 | 0.0026 | 0.0031 | 0.0038 | 88% |
| Si–F | 1.704 | 1 | 0.0023 | 0.0023 | 0.0024 | 0.0027 | 0.0032 | 0.0038 | 87% |
| Si–F | 1.707 | 1 | 0.0023 | 0.0024 | 0.0025 | 0.0027 | 0.0033 | 0.0040 | 89% |
| Si–F | 1.711 | 1 | 0.0024 | 0.0025 | 0.0026 | 0.0029 | 0.0036 | 0.0043 | 88% |
| Si–F | 1.712 | 1 | 0.0024 | 0.0025 | 0.0026 | 0.0029 | 0.0035 | 0.0043 | 86% |
| Si–F | 1.715 | 1 | 0.0024 | 0.0024 | 0.0026 | 0.0028 | 0.0035 | 0.0042 | 85% |
| Si–F | 1.716 | 1 | 0.0024 | 0.0024 | 0.0025 | 0.0028 | 0.0034 | 0.0041 | 85% |
| Si–F | 1.726 | 1 | 0.0025 | 0.0025 | 0.0026 | 0.0029 | 0.0036 | 0.0043 | 87% |
| Si–F | 1.727 | 1 | 0.0025 | 0.0026 | 0.0027 | 0.0030 | 0.0038 | 0.0046 | 87% |
| Si–F | 1.727 | 1 | 0.0025 | 0.0025 | 0.0027 | 0.0030 | 0.0037 | 0.0045 | 82% |
| Si–F | 1.736 | 1 | 0.0026 | 0.0026 | 0.0027 | 0.0031 | 0.0038 | 0.0046 | 82% |
| Si–F | 1.743 | 1 | 0.0027 | 0.0027 | 0.0029 | 0.0033 | 0.0041 | 0.0051 | 84% |
| Si–F | 1.752 | 1 | 0.0027 | 0.0028 | 0.0030 | 0.0034 | 0.0043 | 0.0053 | 82% |
| Si–F | 1.754 | 1 | 0.0028 | 0.0028 | 0.0030 | 0.0035 | 0.0043 | 0.0054 | 83% |
| Si–F | 1.765 | 1 | 0.0028 | 0.0029 | 0.0031 | 0.0036 | 0.0046 | 0.0057 | 81% |
| K–F | 2.564 | 1 | 0.0052 | 0.0065 | 0.0097 | 0.0135 | 0.0194 | 0.0254 | 57% |
| K–F | 2.573 | 1 | 0.0051 | 0.0065 | 0.0098 | 0.0136 | 0.0196 | 0.0257 | 57% |
| K–F | 2.578 | 1 | 0.0056 | 0.0069 | 0.0103 | 0.0142 | 0.0205 | 0.0269 | 74% |
| K–F | 2.613 | 1 | 0.0053 | 0.0066 | 0.0100 | 0.0138 | 0.0200 | 0.0262 | 53% |
| K–F | 2.616 | 1 | 0.0058 | 0.0073 | 0.0110 | 0.0153 | 0.0221 | 0.0290 | 53% |
| K–F | 2.617 | 1 | 0.0052 | 0.0067 | 0.0103 | 0.0144 | 0.0208 | 0.0273 | 47% |
| K–F | 2.634 | 1 | 0.0066 | 0.0078 | 0.0116 | 0.0162 | 0.0235 | 0.0309 | 53% |
| K–F | 2.656 | 1 | 0.0061 | 0.0077 | 0.0117 | 0.0164 | 0.0238 | 0.0314 | 54% |
| K–F | 2.674 | 1 | 0.0062 | 0.0079 | 0.0121 | 0.0170 | 0.0247 | 0.0325 | 48% |
| K–F | 2.686 | 1 | 0.0062 | 0.0086 | 0.0138 | 0.0195 | 0.0285 | 0.0376 | 47% |
| K–F | 2.706 | 1 | 0.0072 | 0.0108 | 0.0179 | 0.0256 | 0.0376 | 0.0497 | 36% |
| K–F | 2.714 | 1 | 0.0074 | 0.0111 | 0.0184 | 0.0263 | 0.0387 | 0.0512 | 37% |
| K–F | 2.727 | 1 | 0.0073 | 0.0108 | 0.0178 | 0.0255 | 0.0373 | 0.0494 | 42% |
| K–F | 2.737 | 1 | 0.0066 | 0.0101 | 0.0169 | 0.0242 | 0.0354 | 0.0469 | 25% |
| K–F | 2.747 | 1 | 0.0074 | 0.0114 | 0.0190 | 0.0272 | 0.0400 | 0.0530 | 42% |
| K–F | 2.757 | 1 | 0.0082 | 0.0130 | 0.0221 | 0.0320 | 0.0472 | 0.0625 | 48% |
| K–F | 2.761 | 1 | 0.0068 | 0.0092 | 0.0146 | 0.0207 | 0.0302 | 0.0399 | 36% |
| K–F | 2.770 | 1 | 0.0076 | 0.0110 | 0.0182 | 0.0261 | 0.0383 | 0.0507 | 34% |
| K–F | 2.780 | 1 | 0.0081 | 0.0123 | 0.0207 | 0.0299 | 0.0440 | 0.0582 | 30% |
| K–F | 2.833 | 1 | 0.0075 | 0.0114 | 0.0189 | 0.0272 | 0.0399 | 0.0528 | 26% |
| K–F | 2.927 | 1 | 0.0120 | 0.0269 | 0.0500 | 0.0737 | 0.1098 | 0.1460 | 17% |
| K–F | 3.029 | 1 | 0.0100 | 0.0186 | 0.0333 | 0.0487 | 0.0722 | 0.0959 | 8% |
| K–F | 3.059 | 1 | 0.0149 | 0.0363 | 0.0685 | 0.1015 | 0.1514 | 0.2015 | 5% |
| K–F | 3.111 | 1 | 0.0121 | 0.0243 | 0.0446 | 0.0657 | 0.0977 | 0.1298 | 10% |
| K–F | 3.197 | 1 | 0.0093 | 0.0169 | 0.0300 | 0.0437 | 0.0647 | 0.0859 | 6% |
| K–F | 3.235 | 1 | 0.0092 | 0.0162 | 0.0285 | 0.0415 | 0.0615 | 0.0816 | −2% |
| K–F | 3.284 | 1 | 0.0106 | 0.0249 | 0.0464 | 0.0686 | 0.1020 | 0.1357 | −8% |
| K–F | 3.290 | 1 | 0.0090 | 0.0145 | 0.0251 | 0.0364 | 0.0537 | 0.0712 | 7% |
| K–F | 3.308 | 1 | 0.0144 | 0.0428 | 0.0823 | 0.1223 | 0.1827 | 0.2432 | −23% |
| K–F | 3.388 | 1 | 0.0178 | 0.0504 | 0.0967 | 0.1437 | 0.2148 | 0.2859 | −27% |
| K–F | 3.421 | 1 | 0.0115 | 0.0260 | 0.0480 | 0.0708 | 0.1053 | 0.1400 | 6% |

Where a shell is narrow, a measurement sees its thermal σ² and the static variance of its lengths added together. By kind, and split at any gap of over 0.2 Å, these are:

| Pair | Contacts in the primitive cell | Mean length (Å) | Static variance (Å²) | Thermal σ² at 20 K (Å²) | At 300 K | Range of lengths (Å) | Range of σ² at 300 K |
| --- | --- | --- | --- | --- | --- | --- | --- |
| Li–O | 2 | 1.923 | 0.0001 | 0.0069 | 0.0094 | 1.915 to 1.932 | 0.0093 to 0.0095 |
| Li–F | 33 | 1.912 | 0.0106 | 0.0088 | 0.0161 | 1.784 to 2.147 | 0.0072 to 0.0569 |
| Na–O from 2.36 Å | 2 | 2.426 | 0.0044 | 0.0067 | 0.0161 | 2.360 to 2.492 | 0.0132 to 0.0190 |
| Na–O from 2.79 Å | 2 | 2.889 | 0.0090 | 0.0170 | 0.1302 | 2.794 to 2.984 | 0.1182 to 0.1423 |
| Si–O | 6 | 1.689 | 0.0001 | 0.0020 | 0.0023 | 1.677 to 1.700 | 0.0022 to 0.0024 |
| K–O | 1 | 2.741 | 0.0000 | 0.0057 | 0.0147 | 2.741 to 2.741 | 0.0147 to 0.0147 |
| Na–F from 2.19 Å | 40 | 2.329 | 0.0083 | 0.0072 | 0.0195 | 2.188 to 2.613 | 0.0091 to 0.0398 |
| Na–F from 2.82 Å | 2 | 2.849 | 0.0007 | 0.0138 | 0.0729 | 2.822 to 2.875 | 0.0479 to 0.0978 |
| Si–F | 30 | 1.707 | 0.0006 | 0.0024 | 0.0028 | 1.671 to 1.765 | 0.0023 to 0.0036 |
| K–F | 31 | 2.871 | 0.0728 | 0.0085 | 0.0398 | 2.564 to 3.421 | 0.0135 to 0.1437 |

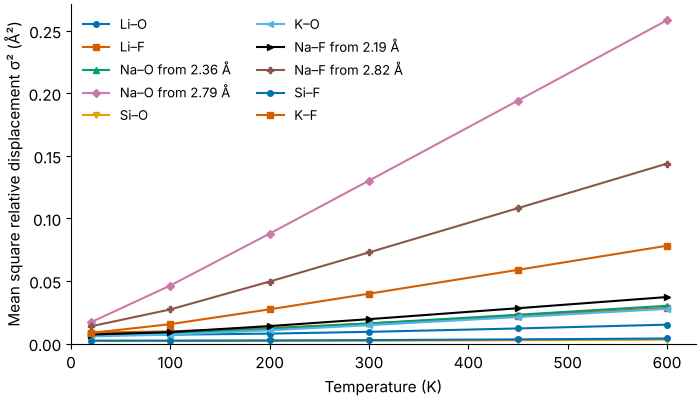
The mean σ² of each kind of near contact in F3. A stiff bond has a small value that rises slowly.

#### Pair distribution

Every pair within 13.5 Å adds a Gaussian of variance σ² at its distance. With ρᵢⱼ(r) the pairs of two elements per Å and per atom, each counted from both of its atoms, ρ the atoms per Å³ and w an element's weight, G(r) = Σ wᵢ·wⱼ·ρᵢⱼ(r)/(⟨w⟩²·r) − 4πr·ρ. Here ρ = 1/11.750. For X-rays w is taken as the atomic number, and for neutrons it is the natural element's scattering length in pymatgen's table. That length is negative for Li, whose pairs with the other elements give negative peaks. At 300 K, in 1/Å²:

| r (Å) | X-rays | neutrons |
| --- | --- | --- |
| 1.20 | −1.28 | −1.28 |
| 1.30 | −1.39 | −1.39 |
| 1.40 | −1.50 | −1.50 |
| 1.50 | −1.60 | −1.61 |
| 1.60 | −0.43 | −0.61 |
| 1.70 | 5.14 | 4.06 |
| 1.80 | 0.06 | −1.53 |
| 1.90 | −1.48 | −2.94 |
| 2.00 | −1.69 | −2.55 |
| 2.10 | −1.40 | −1.84 |
| 2.20 | −0.58 | −0.55 |
| 2.30 | 1.34 | 3.17 |
| 2.40 | 2.76 | 6.39 |
| 2.50 | 1.01 | 2.97 |
| 2.60 | −0.39 | −0.24 |
| 2.70 | −0.43 | −0.40 |
| 2.80 | −0.36 | −0.01 |
| 2.90 | −0.46 | 0.03 |
| 3.00 | −0.60 | −0.21 |
| 3.10 | −0.51 | −0.39 |
| 3.20 | −0.17 | −0.45 |
| 3.30 | 0.02 | −0.24 |
| 3.40 | 0.53 | 0.64 |
| 3.50 | 0.15 | −0.51 |
| 3.60 | −0.17 | −1.12 |
| 3.70 | −0.20 | −1.06 |
| 3.80 | −0.14 | −0.89 |
| 3.90 | 0.01 | −0.63 |
| 4.00 | 0.20 | −0.44 |
| 4.10 | 0.09 | −0.60 |
| 4.20 | −0.04 | −0.66 |
| 4.30 | −0.01 | −0.34 |
| 4.40 | 0.14 | 0.06 |
| 4.50 | 0.24 | 0.25 |
| 4.60 | 0.22 | 0.30 |
| 4.70 | 0.30 | 0.59 |
| 4.80 | 0.56 | 1.09 |
| 4.90 | 0.74 | 1.35 |
| 5.00 | 0.60 | 1.21 |
| 5.10 | 0.34 | 0.94 |
| 5.20 | 0.06 | 0.65 |
| 5.30 | −0.24 | 0.33 |
| 5.40 | −0.52 | 0.00 |
| 5.50 | −0.64 | −0.26 |
| 5.60 | −0.59 | −0.40 |
| 5.70 | −0.57 | −0.57 |
| 5.80 | −0.55 | −0.73 |
| 5.90 | −0.42 | −0.68 |
| 6.00 | −0.25 | −0.47 |
| 6.10 | −0.10 | −0.30 |
| 6.20 | −0.02 | −0.27 |
| 6.30 | −0.02 | −0.37 |
| 6.40 | −0.01 | −0.43 |
| 6.50 | 0.12 | −0.33 |
| 6.60 | 0.26 | −0.15 |
| 6.70 | 0.30 | −0.01 |
| 6.80 | 0.26 | 0.06 |
| 6.90 | 0.25 | 0.14 |
| 7.00 | 0.27 | 0.21 |
| 7.10 | 0.19 | 0.21 |
| 7.20 | 0.04 | 0.18 |
| 7.30 | 0.00 | 0.27 |
| 7.40 | 0.11 | 0.44 |
| 7.50 | 0.17 | 0.48 |
| 7.60 | 0.08 | 0.26 |
| 7.70 | −0.06 | −0.02 |
| 7.80 | −0.13 | −0.22 |
| 7.90 | −0.21 | −0.37 |
| 8.00 | −0.30 | −0.48 |

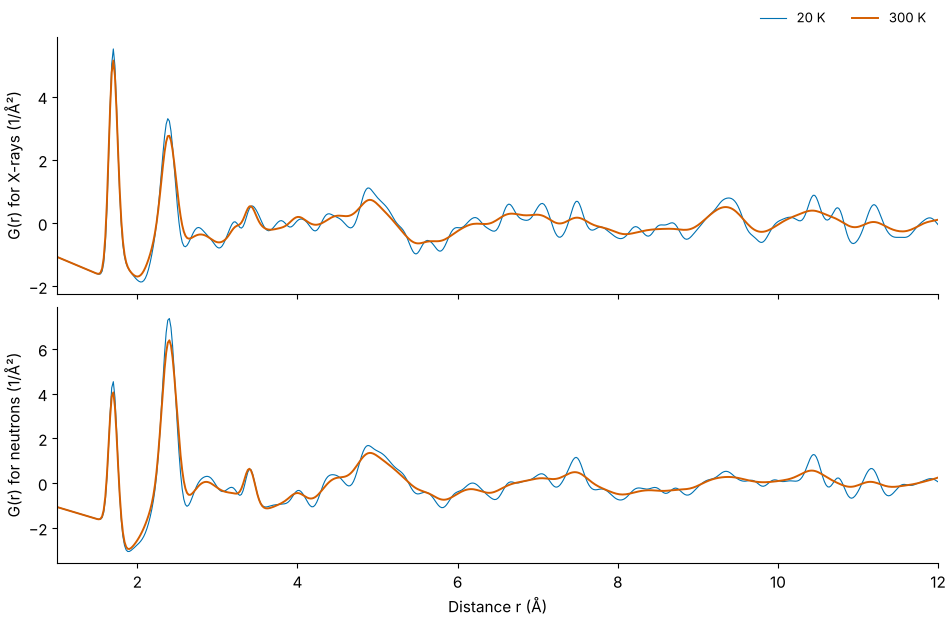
The reduced pair distribution function of F3 at 20 and 300 K, weighted for X-rays and for neutrons. The peaks' widths come from harmonic vibration alone, with no instrument's blur.

#### Kinetic energies and isotopes

An atom's kinetic energy K is half of its share of every mode's energy, and its mean force constant is its mass times its mean square angular frequency. K exceeds the classical 3kT/2 by an amount that, when hot, goes as the force constant over the mass, so among one element's sites the stiffest draws the heavy isotopes most. Modes too soft to count elsewhere are given their classical energy here. For a nominal isotope one unit heavier than the element's mean mass m, whether or not it has one, ln β = (K/kT − 3/2)/(m + 1), to first order in the mass. For the first site below at 300 K that is (54.057/25.852 − 1.5)/(6.94 + 1) = 74.44×10⁻³. Between two phases at equilibrium the difference of their 1000 ln β is the vibrational part of the fractionation, per thousand. In the heaviest elements the nucleus's size matters more.

| Element | Atoms | Nearest neighbour (Å) | K at 20 K (meV) | K at 300 K | K at 600 K | Force constant (N/m) | 1000 ln β at 300 K | At 600 K |
| --- | --- | --- | --- | --- | --- | --- | --- | --- |
| Li | 1 | 1.784 | 40.928 | 54.057 | 85.866 | 94 | 74.44 | 20.24 |
| Li | 1 | 1.843 | 35.137 | 49.812 | 83.397 | 66 | 53.75 | 14.23 |
| Li | 1 | 1.801 | 39.846 | 52.808 | 85.103 | 85 | 68.35 | 18.38 |
| Li | 1 | 1.818 | 40.661 | 52.889 | 85.086 | 85 | 68.74 | 18.34 |
| Li | 1 | 1.824 | 36.415 | 51.340 | 84.309 | 76 | 61.20 | 16.45 |
| Li | 1 | 1.786 | 41.819 | 54.207 | 85.901 | 95 | 75.17 | 20.33 |
| Li | 1 | 1.826 | 40.604 | 53.023 | 85.177 | 86 | 69.40 | 18.56 |
| Li | 1 | 1.870 | 34.686 | 49.354 | 83.136 | 63 | 51.52 | 13.59 |
| O | 1 | 1.692 | 52.423 | 63.584 | 91.925 | 388 | 56.45 | 16.35 |
| O | 1 | 1.683 | 54.100 | 64.149 | 92.179 | 394 | 57.73 | 16.64 |
| O | 1 | 1.677 | 53.163 | 63.656 | 91.963 | 390 | 56.61 | 16.39 |
| F | 1 | 1.752 | 30.940 | 48.432 | 82.690 | 158 | 18.67 | 4.97 |
| F | 1 | 1.716 | 32.292 | 49.412 | 83.259 | 176 | 20.57 | 5.52 |
| F | 1 | 1.736 | 33.016 | 49.444 | 83.243 | 175 | 20.63 | 5.50 |
| F | 1 | 1.700 | 33.042 | 49.876 | 83.534 | 185 | 21.47 | 5.78 |
| F | 1 | 1.727 | 31.792 | 48.916 | 82.963 | 167 | 19.61 | 5.23 |
| F | 1 | 1.691 | 32.049 | 49.545 | 83.365 | 180 | 20.83 | 5.62 |
| F | 1 | 1.707 | 33.844 | 50.002 | 83.581 | 186 | 21.71 | 5.83 |
| F | 1 | 1.671 | 33.833 | 50.579 | 83.976 | 200 | 22.83 | 6.21 |
| F | 1 | 1.688 | 32.102 | 49.524 | 83.366 | 180 | 20.78 | 5.62 |
| F | 1 | 1.688 | 32.201 | 49.482 | 83.326 | 179 | 20.71 | 5.58 |
| F | 1 | 1.697 | 34.275 | 50.277 | 83.746 | 192 | 22.24 | 5.99 |
| F | 1 | 1.726 | 33.060 | 49.367 | 83.204 | 174 | 20.48 | 5.46 |
| F | 1 | 1.743 | 31.450 | 48.597 | 82.784 | 161 | 18.99 | 5.06 |
| F | 1 | 1.698 | 32.454 | 49.363 | 83.239 | 176 | 20.47 | 5.50 |
| F | 1 | 1.691 | 32.373 | 49.380 | 83.262 | 177 | 20.51 | 5.52 |
| F | 1 | 1.673 | 33.085 | 50.112 | 83.706 | 191 | 21.92 | 5.95 |
| F | 1 | 1.715 | 33.796 | 49.813 | 83.467 | 183 | 21.35 | 5.72 |
| F | 1 | 1.690 | 33.258 | 49.919 | 83.570 | 187 | 21.55 | 5.82 |
| F | 1 | 1.786 | 25.810 | 45.388 | 81.017 | 106 | 12.79 | 3.35 |
| F | 1 | 1.784 | 23.805 | 44.296 | 80.426 | 88 | 10.67 | 2.78 |
| F | 1 | 1.810 | 24.173 | 44.559 | 80.567 | 92 | 11.18 | 2.91 |
| F | 1 | 1.818 | 23.861 | 44.510 | 80.548 | 92 | 11.09 | 2.89 |
| F | 1 | 1.832 | 23.903 | 44.574 | 80.579 | 92 | 11.21 | 2.92 |
| F | 1 | 1.801 | 25.504 | 45.127 | 80.874 | 102 | 12.28 | 3.21 |
| F | 1 | 1.697 | 34.418 | 50.497 | 83.879 | 196 | 22.67 | 6.11 |
| F | 1 | 1.700 | 32.334 | 49.459 | 83.304 | 178 | 20.66 | 5.56 |
| F | 1 | 1.711 | 32.064 | 49.250 | 83.178 | 174 | 20.25 | 5.44 |
| F | 1 | 1.754 | 32.168 | 48.790 | 82.875 | 164 | 19.37 | 5.14 |
| F | 1 | 1.678 | 35.137 | 50.911 | 84.129 | 204 | 23.47 | 6.36 |
| F | 1 | 1.765 | 31.253 | 48.284 | 82.590 | 155 | 18.39 | 4.87 |
| F | 1 | 1.704 | 34.453 | 50.537 | 83.900 | 197 | 22.75 | 6.14 |
| F | 1 | 1.727 | 31.577 | 49.224 | 83.170 | 174 | 20.21 | 5.43 |
| F | 1 | 1.679 | 33.953 | 50.494 | 83.906 | 197 | 22.66 | 6.14 |
| F | 1 | 1.700 | 33.276 | 50.112 | 83.672 | 190 | 21.92 | 5.91 |
| F | 1 | 1.712 | 33.092 | 49.480 | 83.285 | 177 | 20.70 | 5.54 |
| F | 1 | 1.687 | 33.117 | 50.179 | 83.732 | 192 | 22.05 | 5.97 |
| Na | 1 | 2.329 | 13.911 | 40.668 | 78.519 | 35 | 3.05 | 0.78 |
| Na | 1 | 2.189 | 17.287 | 41.807 | 79.108 | 57 | 4.88 | 1.25 |
| Na | 1 | 2.188 | 18.354 | 42.108 | 79.262 | 63 | 5.37 | 1.38 |
| Na | 1 | 2.245 | 16.880 | 41.643 | 79.020 | 54 | 4.62 | 1.18 |
| Na | 1 | 2.207 | 17.826 | 41.861 | 79.132 | 58 | 4.97 | 1.27 |
| Na | 1 | 2.190 | 17.336 | 41.946 | 79.184 | 60 | 5.11 | 1.31 |
| Na | 1 | 2.234 | 18.929 | 42.132 | 79.272 | 63 | 5.41 | 1.38 |
| Si | 1 | 1.677 | 53.221 | 63.224 | 91.366 | 646 | 32.51 | 9.18 |
| Si | 1 | 1.673 | 52.772 | 62.874 | 91.147 | 635 | 32.05 | 9.04 |
| Si | 1 | 1.683 | 53.179 | 63.205 | 91.354 | 645 | 32.49 | 9.18 |
| Si | 1 | 1.687 | 52.900 | 63.000 | 91.225 | 639 | 32.21 | 9.09 |
| Si | 1 | 1.679 | 53.277 | 63.355 | 91.442 | 649 | 32.69 | 9.23 |
| Si | 1 | 1.671 | 53.071 | 63.130 | 91.317 | 644 | 32.39 | 9.15 |
| K | 1 | 2.564 | 10.000 | 39.873 | 78.112 | 35 | 1.06 | 0.27 |
| K | 1 | 2.573 | 12.586 | 40.312 | 78.334 | 48 | 1.48 | 0.38 |
| K | 1 | 2.613 | 14.572 | 40.793 | 78.579 | 64 | 1.94 | 0.49 |

### Limits

As a test, six supercells were drawn from the harmonic phonons' own distribution of displacements, with zero-point motion. This is the rms force that the harmonic constants miss in them, as a share of the whole, at the first of 100, 300 and 600 K where it passes 40%. The test's supercell is smaller than the phonons', and has harmonic constants of its own. A large share need not shift an element's mean frequency much.

| T (K) | All atoms of F3 | Li | O | F | Na | Si | K |
| --- | --- | --- | --- | --- | --- | --- | --- |
| 300 | 36% | 57% | 27% | 40% | 46% | 22% | 48% |
| 600 | 50% | 71% | 38% | 54% | 64% | 29% | 78% |

The motion is harmonic, so the peaks are symmetric. These values have no error bar of their own. In F3 50% of the rms force at 600 K isn't harmonic, so its values at that temperature and above are rough. For Li in F3 57% of the rms force isn't harmonic at 300 K, so that element's motion is rough from there. No separate long-range electric term is added to the phonons, so the splitting of longitudinal from transverse optical modes is missing at Γ and rough near it. The Na–O shell has no clear end, as the next distance after 2.984 Å is 3.352 Å. The Na–F shell has no clear end, as the next distance after 2.875 Å is 3.105 Å. The K–F shell has no clear end, as the next distance after 3.421 Å is 3.610 Å.

## Optical properties of K3Na7Li8Si6O3F36 in polymorph F3

Values are for ordering F3-1 (P1) alone. It stands for 96% of this polymorph's weight at 300 K, which includes any orderings that have no DFT of their own.

#### Set-up

The cell has 63 atoms, and these vectors in Å, which fix the axes x, y and z and all fractional coordinates: a₁ = (7.4370, 0.0029, -0.0018); a₂ = (-0.9834, 10.3589, -0.0020); a₃ = (-1.1806, -4.8785, 9.4996). The ground state is that of r²SCAN+rVV10 in VASP, at 600 eV on a 3×2×2 mesh, with 394 valence electrons.

(This output is printed above, under “Charges and bonding of K3Na7Li8Si6O3F36 in polymorph F3”.)

Its density was then held while many empty bands were found on other meshes. ε₂ is the sum of the squared dipoles of all the vertical transitions at each energy, broadened by Gaussians of 0.1 eV, since tetrahedra need too much memory in so large a cell. This treats electrons and holes as independent, so it has no excitons, no local fields and no transitions that need a phonon. These are the optical run's main settings.

```
ENCUT = 600
NBANDS = 407
ISMEAR = 0
SIGMA = 0.1
METAGGA = R2SCAN
LUSE_VDW = True
BPARAM = 11.95
CPARAM = 0.0093
ICHARG = 11
LOPTICS = True
OMEGAMAX = 120
NEDOS = 12001
CSHIFT = 1e-06
```

#### Convergence

On the 3×2×2 mesh VASP's real part begins with the static tensor:

```
  frequency dependent      REAL DIELECTRIC FUNCTION (independent particle, no local field effects) density-density
     E(ev)        X           Y           Z
    0.000000    1.795597    1.798418    1.799487
```

On the 4×3×3 mesh VASP's real part begins with the static tensor:

```
  frequency dependent      REAL DIELECTRIC FUNCTION (independent particle, no local field effects) density-density
     E(ev)        X           Y           Z
    0.000000    1.795524    1.798412    1.799539
```

| Mesh | Distinct points | Bands | Complete to (eV) | Least direct gap (eV) | ε₁(0) along x | Along y | Along z | Mean |
| --- | --- | --- | --- | --- | --- | --- | --- | --- |
| 3×2×2 | 8 | 416 | 27.09 | 6.434 | 1.796 | 1.798 | 1.799 | 1.798 |
| 4×3×3 | 19 | 416 | 27.07 | 6.434 | 1.796 | 1.798 | 1.800 | 1.798 |

A run is complete up to its top band's lowest level, measured from the valence top. VASP rounds the number of bands up to suit its processors, so two meshes can have unlike numbers. The finer mesh is the one used from here on. As a check, the static limit was also summed directly from the dipoles at the mesh's points, as ε = 1 + (8π e²/V) Σ w r²/ΔE, where r² is the squared dipole as a mean over x, y and z, with e² = 14.400 eV Å, V = 731.76 Å³ and w each point's weight with its spins. That gives 1.798, against 1.798 from VASP. Up to 25 eV, where both runs are complete, this sum is 1.724 on the coarser mesh and 1.724 on the finer. The table shows how this sum and the oscillator strengths build up with the transitions' energy.

| Up to (eV) | ε₁(0) so far | Electrons' worth of strength |
| --- | --- | --- |
| 7 | 1.000 | 0.01 |
| 8 | 1.003 | 0.09 |
| 9 | 1.019 | 0.73 |
| 10 | 1.048 | 2.09 |
| 11 | 1.084 | 4.25 |
| 12 | 1.130 | 7.47 |
| 13 | 1.183 | 11.89 |
| 14 | 1.232 | 16.63 |
| 16 | 1.330 | 28.34 |
| 18 | 1.436 | 44.57 |
| 20 | 1.531 | 62.73 |
| 22 | 1.625 | 84.94 |
| 24 | 1.701 | 106.01 |
| 26 | 1.741 | 119.37 |
| 28 | 1.767 | 129.10 |
| 30 | 1.780 | 135.00 |
| all | 1.798 | 151.08 |

A complete set of bands would give about the cell's 394 electrons, so 243 are missing, all in transitions above 27.07 eV. One electron's strength at the energy ΔE adds (4π e² ħ²/mV)/ΔE² = 1.88 eV²/ΔE² to the static permittivity. So the permittivity here is too low, by at most 243 × 1.88/27.07² = 0.62, and by less as far as those transitions lie higher.

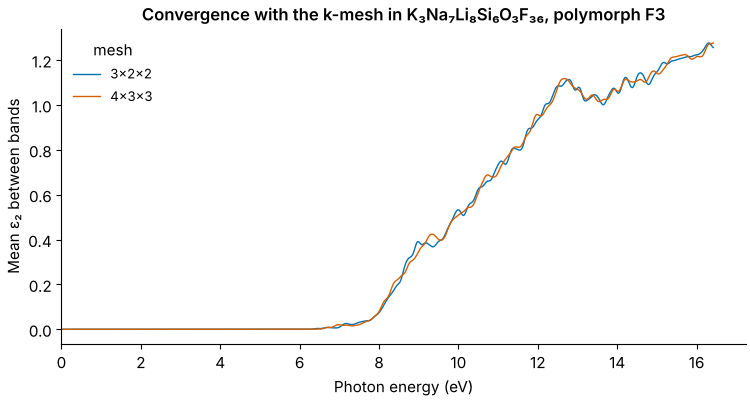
The mean ε₂ of transitions between bands on each k-mesh, as calculated, with no shift and no further smoothing.

#### The gap

The band edges were sought on the finer mesh and in a further run at the held density, at Γ and at the band edges' own points. These are VASP's levels in eV round the gap, where the edges and the least direct gap lie.

```
 k-point     1 :       0.0000    0.0000    0.0000
  band No.  band energies     occupation
    196      -0.1209      2.00000
    197       0.0739      2.00000
    198       6.5080      0.00000
    199       7.9604      0.00000
```

So r²SCAN+rVV10 has the valence top at Γ and the conduction bottom at Γ, and its gap is 6.5080 − 0.0739 = 6.434 eV. The least direct gap is 6.434 eV, at Γ.

A semilocal functional tends to make gaps too narrow, so the levels were calculated again in the hybrid HSE06. A gap needs fewer k-points than a spectrum does. It was run at 500 eV on a 2×2×2 mesh, with the band edges' own points added at no weight where the mesh lacks them. r²SCAN was run first with the same settings and no rVV10, to give the starting orbitals and a gap to compare with.

```
 k-point     1 :       0.0000    0.0000    0.0000
  band No.  band energies     occupation
    196      -0.1099      2.00000
    197       0.0853      2.00000
    198       6.6561      0.00000
    199       8.1640      0.00000
```

Its gap is 6.6561 − 0.0853 = 6.571 eV, and its least direct gap among these few points 6.571 eV. The hybrid then took these settings and cycles.

```
ENCUT = 500
NBANDS = 208
GGA = PE
LHFCALC = True
HFSCREEN = 0.20787
PRECFOCK = Fast
```

```
       N       E                     dE             d eps       ncg     rms          rms(c)
DAV:   1    -0.423484817851E+03   -0.42348E+03   -0.34894E+00  4288   0.877E+00    0.319E+00
DAV:   2    -0.423522028426E+03   -0.37211E-01   -0.32039E-01  5344   0.273E+00    0.275E+00
DAV:   3    -0.423515541512E+03    0.64869E-02   -0.24393E-02  4864   0.684E-01    0.212E+00
DAV:   4    -0.423512451846E+03    0.30897E-02   -0.75518E-03  3408   0.415E-01    0.162E+00
DAV:   5    -0.423511191503E+03    0.12603E-02   -0.23771E-03  2408   0.236E-01    0.124E+00
DAV:   6    -0.423510576507E+03    0.61500E-03   -0.11337E-03  1952   0.198E-01    0.938E-01
DAV:   7    -0.423510282052E+03    0.29445E-03   -0.10100E-03  1880   0.196E-01
   1 F= -.42351028E+03 E0= -.42351028E+03  d E =-.142391E-13
```

These are its levels at every point that was run.

```
 k-point     1 :       0.0000    0.0000    0.0000
  band No.  band energies     occupation
    196      -1.0940      2.00000
    197      -0.8921      2.00000
    198       6.8833      0.00000
    199       8.4041      0.00000
 k-point     2 :       0.5000    0.0000    0.0000
  band No.  band energies     occupation
    196      -1.1058      2.00000
    197      -0.9303      2.00000
    198       7.5645      0.00000
    199       8.2205      0.00000
 k-point     3 :       0.0000    0.5000    0.0000
  band No.  band energies     occupation
    196      -1.0989      2.00000
    197      -0.8960      2.00000
    198       7.4070      0.00000
    199       7.5983      0.00000
 k-point     4 :       0.5000    0.5000    0.0000
  band No.  band energies     occupation
    196      -1.1067      2.00000
    197      -0.9350      2.00000
    198       7.8457      0.00000
    199       8.1097      0.00000
 k-point     5 :       0.0000    0.0000    0.5000
  band No.  band energies     occupation
    196      -1.0943      2.00000
    197      -0.8929      2.00000
    198       7.2768      0.00000
    199       7.7929      0.00000
 k-point     6 :       0.5000    0.0000    0.5000
  band No.  band energies     occupation
    196      -1.1057      2.00000
    197      -0.9300      2.00000
    198       7.7314      0.00000
    199       8.3350      0.00000
 k-point     7 :       0.0000    0.5000    0.5000
  band No.  band energies     occupation
    196      -1.0984      2.00000
    197      -0.8953      2.00000
    198       7.4041      0.00000
    199       7.6583      0.00000
 k-point     8 :       0.5000    0.5000    0.5000
  band No.  band energies     occupation
    196      -1.1039      2.00000
    197      -0.9348      2.00000
    198       7.8830      0.00000
    199       8.1530      0.00000
```

The valence top lies at Γ and the conduction bottom at Γ, so the gap is 6.8833 − (-0.8921) = 7.775 eV. Among these points the least direct gap is 7.775 eV, at Γ. At the same settings the hybrid thus changes the gap by +1.205 eV. Those settings, with no rVV10, a lower cutoff and fewer points, take the gap from r²SCAN+rVV10's 6.434 to 6.571 eV, which no error bar here covers. Against the gap of the spectrum's own bands, HSE06's lies 7.7754 − 6.4341 = 1.3413 eV higher. Moving all their empty levels up by that puts their least direct gap at 6.434 + 1.341 = 7.78 eV.

For an error bar both were run again on a 2×1×1 mesh. First r²SCAN, then HSE06:

```
 k-point     1 :       0.0000    0.0000    0.0000
  band No.  band energies     occupation
    196      -0.1084      2.00000
    197       0.0867      2.00000
    198       6.6565      0.00000
    199       8.1645      0.00000
```

```
 k-point     1 :       0.0000    0.0000    0.0000
  band No.  band energies     occupation
    196      -1.0942      2.00000
    197      -0.8920      2.00000
    198       6.8856      0.00000
    199       8.4044      0.00000
```

Here the gaps are 6.6565 − 0.0867 = 6.570 eV and 6.8856 − (-0.8920) = 7.778 eV, so the hybrid's change is +1.208 eV. HSE06's gaps on the two meshes differ by |7.7754 − 7.7776| = 0.0022 eV.

Spin–orbit coupling was left out, since no p, d or f shell of arsenic or a heavier element makes up 5% of either band edge.

#### Which transitions are allowed

A transition's oscillator strength along an axis is f = ΔE |r|² / (ħ²/2m), with r the dipole between its two states, read from VASP's file WAVEDER. It is added up over degenerate levels, for one spin. ħ²/2m is 3.810 eV Å². Here and below, physical constants are CODATA's. V1 is the highest filled band and C1 the lowest empty one. Here a transition counts as allowed if f reaches 0.05 along some axis, as forbidden if it stays under 0.001, and as weak in between. These are the lowest at the points of the further run, among those from at most the 11 highest filled bands to at most the 7 lowest empty ones, with r²SCAN+rVV10's own energies.

At Γ:

| ΔE (eV) | From | To | r² along x, y, z (Å²) | f along x | f along y | f along z | Kind |
| --- | --- | --- | --- | --- | --- | --- | --- |
| 6.434 | V1 (O p 73% and F p 26%) | C1 (K s 33%, F s 27%, Na s 17% and Si s 11%) | 0.0040, 0.0067, 0.0034 | 0.0068 | 0.0113 | 0.0057 | weak |
| 6.629 | V2 (O p 71% and F p 26%) | C1 (K s 33%, F s 27%, Na s 17% and Si s 11%) | 0.0006, 0.0067, 0.0033 | 0.0010 | 0.0117 | 0.0058 | weak |
| 6.681 | V3 (O p 72% and F p 26%) | C1 (K s 33%, F s 27%, Na s 17% and Si s 11%) | 0.0001, 0.0001, 0.0162 | 0.0001 | 0.0001 | 0.0284 | weak |
| 6.752 | V4 (O p 69% and F p 30%) | C1 (K s 33%, F s 27%, Na s 17% and Si s 11%) | 0.0076, 0.0044, 0.0046 | 0.0134 | 0.0077 | 0.0081 | weak |
| 7.100 | V5 (O p 66% and F p 31%) | C1 (K s 33%, F s 27%, Na s 17% and Si s 11%) | 0.0026, 0.0059, 0.0001 | 0.0049 | 0.0110 | 0.0001 | weak |
| 7.207 | V6 (O p 65% and F p 33%) | C1 (K s 33%, F s 27%, Na s 17% and Si s 11%) | 0.0008, 0.0061, 0.0073 | 0.0015 | 0.0115 | 0.0138 | weak |
| 7.655 | V7 (F p 99%) | C1 (K s 33%, F s 27%, Na s 17% and Si s 11%) | 0.0192, 0.0001, 0.0211 | 0.0385 | 0.0003 | 0.0423 | weak |
| 7.743 | V8 (F p 99%) | C1 (K s 33%, F s 27%, Na s 17% and Si s 11%) | 0.0008, 0.0071, 0.0078 | 0.0017 | 0.0144 | 0.0159 | weak |
| 7.831 | V9 (F p 99%) | C1 (K s 33%, F s 27%, Na s 17% and Si s 11%) | 0.0006, 0.0002, 0.0029 | 0.0012 | 0.0004 | 0.0061 | weak |
| 7.857 | V10 (F p 98%) | C1 (K s 33%, F s 27%, Na s 17% and Si s 11%) | 0.0457, 0.0024, 0.0008 | 0.0942 | 0.0049 | 0.0016 | allowed |
| 7.886 | V1 (O p 73% and F p 26%) | C2 (F p 29%, K s 29% and F s 10%) | 0.0002, 0.0002, 0.0011 | 0.0004 | 0.0004 | 0.0023 | weak |
| 7.894 | V11 (F p 98%) | C1 (K s 33%, F s 27%, Na s 17% and Si s 11%) | 0.0005, 0.0410, 0.0071 | 0.0010 | 0.0849 | 0.0147 | allowed |

The lowest transition, at Γ, goes from O p 73% and F p 26% to K s 33%, F s 27%, Na s 17% and Si s 11%. It is weak, with f = 0.011 along y. The lowest allowed one at the points listed lies 1.423 eV higher, at Γ.

#### The spectrum

These are rows of VASP's imaginary part, every 0.1 eV and then every 0.5, on the 4×3×3 mesh, from just under the gap, before any shift.

```
  frequency dependent IMAGINARY DIELECTRIC FUNCTION (independent particle, no local field effects) density-density
     E(ev)      X         Y         Z
    6.200000    0.000004    0.000007    0.000003
    6.300000    0.000162    0.000270    0.000137
    6.400000    0.000870    0.001457    0.000742
    6.500000    0.000765    0.001548    0.000921
    6.600000    0.002094    0.004622    0.004356
    6.700000    0.006153    0.009583    0.009349
    6.800000    0.004348    0.009819    0.009545
    6.900000    0.006678    0.014985    0.025896
    7.000000    0.016113    0.015373    0.029544
    7.100000    0.014121    0.013038    0.025909
    7.200000    0.014625    0.012307    0.027510
    7.300000    0.018434    0.012184    0.016206
    7.400000    0.017750    0.016879    0.015301
    7.500000    0.019643    0.021106    0.022218
    7.600000    0.030640    0.026951    0.028917
    7.700000    0.031522    0.035826    0.038682
    7.800000    0.043096    0.044881    0.043334
    7.900000    0.065560    0.048824    0.062390
    8.000000    0.088684    0.064933    0.083601
    8.100000    0.140951    0.106831    0.097716
    8.200000    0.140769    0.142787    0.130599
    8.300000    0.184302    0.195862    0.147725
    8.400000    0.212867    0.250611    0.170548
    8.500000    0.199283    0.285115    0.199957
    8.600000    0.216232    0.289098    0.220287
    8.700000    0.249574    0.297664    0.263453
    8.800000    0.319793    0.310859    0.277725
    8.900000    0.345693    0.307259    0.298896
    9.000000    0.347987    0.332514    0.372148
    9.100000    0.381761    0.347227    0.380993
    9.200000    0.390153    0.386944    0.412908
    9.300000    0.370694    0.433010    0.463783
    9.400000    0.363107    0.427896    0.461489
    9.500000    0.367983    0.407570    0.425405
    9.600000    0.392768    0.400749    0.402690
    9.700000    0.453193    0.420218    0.418045
    9.800000    0.477851    0.461305    0.482581
    9.900000    0.496602    0.468832    0.522226
   10.000000    0.514751    0.490631    0.518937
   10.100000    0.507462    0.527530    0.527718
   10.200000    0.539732    0.539338    0.535809
   10.300000    0.546082    0.546335    0.538697
   10.400000    0.553645    0.569918    0.561640
   10.500000    0.593384    0.609086    0.630889
   10.600000    0.641196    0.648371    0.666650
   10.700000    0.689746    0.680498    0.684452
   10.800000    0.691094    0.670190    0.686080
   10.900000    0.701030    0.651275    0.684765
   11.000000    0.741011    0.655259    0.698855
   11.100000    0.759714    0.695795    0.755405
   11.200000    0.748623    0.746365    0.787445
   11.300000    0.727235    0.809358    0.808749
   11.400000    0.746478    0.845513    0.841113
   11.500000    0.781290    0.845450    0.802733
   11.600000    0.822137    0.847153    0.793848
   11.700000    0.866004    0.873147    0.848674
   11.800000    0.862106    0.903732    0.878221
   11.900000    0.912650    0.940964    0.944403
   12.000000    0.961561    0.913686    0.995217
   12.100000    0.941210    0.893885    1.023470
   12.200000    0.929204    0.919731    1.091300
   12.300000    0.953419    0.949432    1.093195
   12.400000    0.983396    1.003498    1.090267
   12.500000    1.005993    1.069094    1.159770
   12.600000    1.053006    1.094231    1.198683
   12.700000    1.081134    1.127494    1.143040
   12.800000    1.104222    1.098056    1.103733
   12.900000    1.112637    1.044285    1.077791
   13.000000    1.096004    1.028990    1.086895
   13.100000    1.068961    1.027956    1.056818
   13.200000    1.049195    1.028892    1.004431
   13.300000    1.066010    1.061464    0.979896
   13.400000    1.067713    1.096010    0.960305
   13.500000    1.026352    1.085481    0.941586
   13.600000    1.039859    1.055126    0.961447
   13.700000    1.057507    1.039400    0.982493
   13.800000    1.072357    1.027502    1.005352
   13.900000    1.107031    1.032496    1.061050
   14.000000    1.086822    1.021495    1.080468
   14.100000    1.112994    1.023597    1.093682
   14.200000    1.175764    1.061404    1.101395
   14.300000    1.170486    1.070440    1.088322
   14.400000    1.127527    1.073066    1.109807
   14.500000    1.114159    1.079897    1.125720
   14.600000    1.125468    1.100242    1.109242
   14.700000    1.118079    1.095983    1.087880
   14.800000    1.154251    1.097667    1.124354
   14.900000    1.218735    1.117741    1.121117
   15.000000    1.234003    1.107673    1.086091
   15.100000    1.234424    1.117982    1.085493
   15.200000    1.259936    1.140655    1.098617
   15.300000    1.276488    1.184142    1.124240
   15.400000    1.256300    1.228947    1.146909
   15.500000    1.265556    1.237883    1.144736
   15.600000    1.268755    1.228201    1.168203
   15.700000    1.250333    1.224960    1.199469
   15.800000    1.200158    1.230943    1.214254
   15.900000    1.162455    1.228393    1.221604
   16.000000    1.175017    1.242370    1.227883
   16.100000    1.176429    1.217120    1.247954
   16.200000    1.203034    1.227847    1.272740
   16.300000    1.265588    1.280327    1.264436
   16.400000    1.267942    1.302984    1.256795
   16.500000    1.286553    1.318660    1.276107
   17.000000    1.565514    1.493452    1.464410
   17.500000    1.480172    1.491603    1.544011
   18.000000    1.412324    1.549919    1.531271
   18.500000    1.431565    1.416416    1.434483
   19.000000    1.387733    1.345936    1.323208
   19.500000    1.481292    1.440506    1.328231
   20.000000    1.511872    1.504598    1.362456
   20.500000    1.477239    1.648791    1.483319
   21.000000    1.518914    1.770530    1.635349
   21.500000    1.512275    1.661153    1.639822
   22.000000    1.373124    1.520874    1.585476
   22.500000    1.338722    1.397777    1.455710
   23.000000    1.388359    1.453610    1.613539
   23.500000    1.238551    1.244482    1.243976
```

Every transition under 30 eV was moved up by the 1.341 eV that brings the gap to HSE06's, with its dipole kept, and ε₁ was found again. That takes the mean static permittivity from 1.80 to 1.74, with principal values from 1.73 to 1.74.

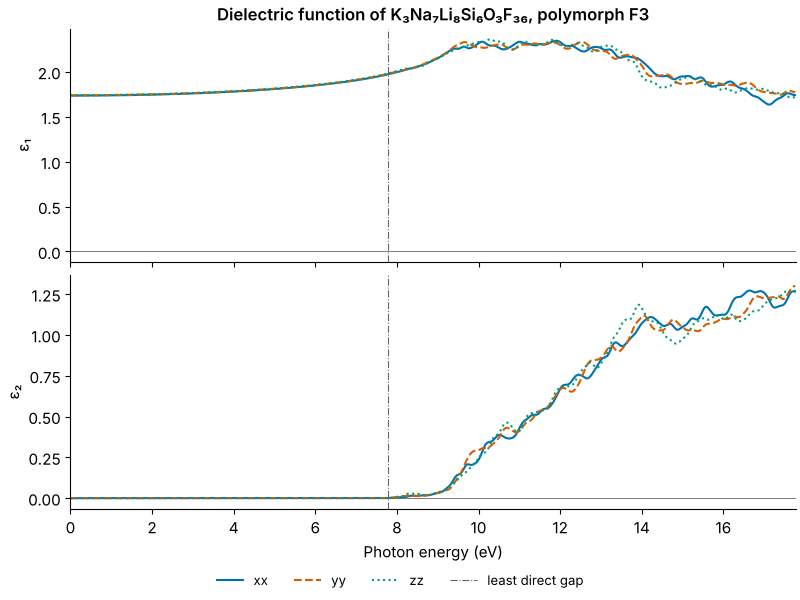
The real (top) and imaginary (bottom) diagonal parts of the dielectric tensor from independent transitions in r²SCAN+rVV10, moved up by 1.34 eV to HSE06's gap, smoothed by 0.05 eV.

The table gives the tensor that results, in the axes above, each value as a mean over 0.02 eV. The complex index is n + ik = √ε, the absorption coefficient is α = 4πk/λ, and the reflectance face on is |(√ε − 1)/(√ε + 1)|². In the table n, k and α are those of the mean of the tensor's diagonal, and R is the mean over its three principal polarisations.

| Energy (eV) | ε₁ xx | ε₁ yy | ε₁ zz | ε₁ xy | ε₁ xz | ε₁ yz | ε₂ xx | ε₂ yy | ε₂ zz | ε₂ xy | ε₂ xz | ε₂ yz | n | k | α (1/µm) | R (%) |
| --- | --- | --- | --- | --- | --- | --- | --- | --- | --- | --- | --- | --- | --- | --- | --- | --- |
| 0.0 | 1.74 | 1.74 | 1.74 | 0.00 | 0.00 | 0.00 | 0.00 | 0.00 | 0.00 | 0.00 | 0.00 | 0.00 | 1.318 | 0.000 | 0.00 | 1.9 |
| 0.5 | 1.74 | 1.74 | 1.74 | 0.00 | 0.00 | 0.00 | 0.00 | 0.00 | 0.00 | 0.00 | 0.00 | 0.00 | 1.318 | 0.000 | 0.00 | 1.9 |
| 1.0 | 1.74 | 1.74 | 1.74 | 0.00 | 0.00 | 0.00 | 0.00 | 0.00 | 0.00 | 0.00 | 0.00 | 0.00 | 1.319 | 0.000 | 0.00 | 1.9 |
| 1.5 | 1.74 | 1.74 | 1.74 | 0.00 | 0.00 | 0.00 | 0.00 | 0.00 | 0.00 | 0.00 | 0.00 | 0.00 | 1.320 | 0.000 | 0.00 | 1.9 |
| 2.0 | 1.75 | 1.75 | 1.75 | 0.00 | 0.00 | 0.00 | 0.00 | 0.00 | 0.00 | 0.00 | 0.00 | 0.00 | 1.322 | 0.000 | 0.00 | 1.9 |
| 2.5 | 1.75 | 1.75 | 1.76 | 0.00 | 0.00 | 0.00 | 0.00 | 0.00 | 0.00 | 0.00 | 0.00 | 0.00 | 1.324 | 0.000 | 0.00 | 1.9 |
| 3.0 | 1.76 | 1.76 | 1.76 | 0.00 | 0.00 | 0.00 | 0.00 | 0.00 | 0.00 | 0.00 | 0.00 | 0.00 | 1.327 | 0.000 | 0.00 | 2.0 |
| 3.5 | 1.77 | 1.77 | 1.77 | 0.00 | 0.00 | 0.00 | 0.00 | 0.00 | 0.00 | 0.00 | 0.00 | 0.00 | 1.331 | 0.000 | 0.00 | 2.0 |
| 4.0 | 1.78 | 1.78 | 1.78 | 0.00 | 0.00 | 0.00 | 0.00 | 0.00 | 0.00 | 0.00 | 0.00 | 0.00 | 1.335 | 0.000 | 0.00 | 2.1 |
| 4.5 | 1.79 | 1.80 | 1.80 | 0.00 | 0.00 | 0.00 | 0.00 | 0.00 | 0.00 | 0.00 | 0.00 | 0.00 | 1.340 | 0.000 | 0.00 | 2.1 |
| 5.0 | 1.81 | 1.81 | 1.81 | 0.00 | 0.00 | 0.00 | 0.00 | 0.00 | 0.00 | 0.00 | 0.00 | 0.00 | 1.346 | 0.000 | 0.00 | 2.2 |
| 5.5 | 1.83 | 1.83 | 1.83 | 0.00 | 0.00 | 0.00 | 0.00 | 0.00 | 0.00 | 0.00 | 0.00 | 0.00 | 1.352 | 0.000 | 0.00 | 2.2 |
| 6.0 | 1.85 | 1.85 | 1.85 | 0.00 | 0.00 | 0.00 | 0.00 | 0.00 | 0.00 | 0.00 | 0.00 | 0.00 | 1.360 | 0.000 | 0.00 | 2.3 |
| 6.5 | 1.87 | 1.88 | 1.88 | 0.00 | 0.00 | 0.00 | 0.00 | 0.00 | 0.00 | 0.00 | 0.00 | 0.00 | 1.370 | 0.000 | 0.00 | 2.4 |
| 6.8 | 1.89 | 1.90 | 1.90 | 0.00 | 0.00 | 0.00 | 0.00 | 0.00 | 0.00 | 0.00 | 0.00 | 0.00 | 1.377 | 0.000 | 0.00 | 2.5 |
| 6.9 | 1.90 | 1.90 | 1.90 | 0.00 | 0.00 | 0.00 | 0.00 | 0.00 | 0.00 | 0.00 | 0.00 | 0.00 | 1.379 | 0.000 | 0.00 | 2.5 |
| 7.0 | 1.91 | 1.91 | 1.91 | 0.00 | 0.00 | 0.00 | 0.00 | 0.00 | 0.00 | 0.00 | 0.00 | 0.00 | 1.381 | 0.000 | 0.00 | 2.6 |
| 7.1 | 1.91 | 1.92 | 1.92 | 0.00 | 0.00 | 0.00 | 0.00 | 0.00 | 0.00 | 0.00 | 0.00 | 0.00 | 1.384 | 0.000 | 0.00 | 2.6 |
| 7.2 | 1.92 | 1.92 | 1.93 | 0.00 | 0.00 | 0.00 | 0.00 | 0.00 | 0.00 | 0.00 | 0.00 | 0.00 | 1.387 | 0.000 | 0.00 | 2.6 |
| 7.3 | 1.93 | 1.93 | 1.93 | 0.00 | 0.00 | 0.00 | 0.00 | 0.00 | 0.00 | 0.00 | 0.00 | 0.00 | 1.390 | 0.000 | 0.00 | 2.7 |
| 7.4 | 1.94 | 1.94 | 1.94 | 0.00 | 0.00 | 0.00 | 0.00 | 0.00 | 0.00 | 0.00 | 0.00 | 0.00 | 1.393 | 0.000 | 0.00 | 2.7 |
| 7.5 | 1.94 | 1.95 | 1.95 | 0.00 | 0.00 | 0.00 | 0.00 | 0.00 | 0.00 | 0.00 | 0.00 | 0.00 | 1.396 | 0.000 | 0.00 | 2.7 |
| 7.6 | 1.95 | 1.96 | 1.96 | 0.00 | 0.00 | 0.00 | 0.00 | 0.00 | 0.00 | 0.00 | 0.00 | 0.00 | 1.399 | 0.000 | 0.00 | 2.8 |
| 7.7 | 1.96 | 1.97 | 1.97 | 0.00 | 0.00 | 0.00 | 0.00 | 0.00 | 0.00 | 0.00 | 0.00 | 0.00 | 1.403 | 0.000 | 0.00 | 2.8 |
| 7.8 | 1.97 | 1.98 | 1.98 | 0.00 | 0.00 | 0.00 | 0.00 | 0.00 | 0.00 | 0.00 | 0.00 | 0.00 | 1.406 | 0.000 | 0.03 | 2.9 |
| 7.9 | 1.99 | 1.99 | 2.00 | 0.00 | -0.01 | 0.00 | 0.00 | 0.00 | 0.00 | 0.00 | 0.00 | 0.00 | 1.411 | 0.001 | 0.05 | 2.9 |
| 8.0 | 2.00 | 2.00 | 2.01 | 0.00 | -0.01 | 0.00 | 0.00 | 0.01 | 0.01 | 0.00 | 0.00 | 0.00 | 1.415 | 0.002 | 0.20 | 3.0 |
| 8.1 | 2.01 | 2.01 | 2.02 | 0.01 | 0.00 | 0.00 | 0.01 | 0.01 | 0.01 | 0.00 | -0.01 | 0.00 | 1.419 | 0.003 | 0.24 | 3.0 |
| 8.2 | 2.02 | 2.02 | 2.04 | 0.01 | 0.00 | 0.00 | 0.00 | 0.01 | 0.02 | 0.00 | -0.01 | 0.00 | 1.424 | 0.004 | 0.35 | 3.1 |
| 8.3 | 2.04 | 2.03 | 2.04 | 0.01 | 0.00 | 0.00 | 0.01 | 0.02 | 0.03 | 0.00 | -0.01 | 0.00 | 1.427 | 0.007 | 0.59 | 3.1 |
| 8.4 | 2.04 | 2.04 | 2.04 | 0.00 | 0.00 | 0.00 | 0.02 | 0.01 | 0.03 | 0.01 | -0.01 | -0.01 | 1.429 | 0.006 | 0.54 | 3.1 |
| 8.5 | 2.06 | 2.06 | 2.05 | 0.00 | 0.00 | 0.01 | 0.01 | 0.01 | 0.03 | 0.01 | -0.01 | 0.00 | 1.434 | 0.006 | 0.55 | 3.2 |
| 8.6 | 2.07 | 2.07 | 2.06 | 0.00 | 0.01 | 0.01 | 0.02 | 0.01 | 0.02 | 0.01 | -0.01 | 0.00 | 1.438 | 0.006 | 0.50 | 3.2 |
| 8.7 | 2.09 | 2.09 | 2.08 | 0.00 | 0.01 | 0.01 | 0.02 | 0.01 | 0.01 | 0.00 | 0.00 | 0.00 | 1.445 | 0.005 | 0.47 | 3.3 |
| 8.8 | 2.11 | 2.11 | 2.11 | 0.00 | 0.01 | 0.01 | 0.02 | 0.02 | 0.02 | 0.00 | 0.00 | 0.01 | 1.452 | 0.007 | 0.58 | 3.4 |
| 8.9 | 2.13 | 2.13 | 2.13 | 0.00 | 0.01 | 0.00 | 0.03 | 0.02 | 0.02 | -0.01 | 0.00 | 0.01 | 1.460 | 0.009 | 0.77 | 3.5 |
| 9.0 | 2.15 | 2.16 | 2.15 | 0.01 | 0.00 | 0.00 | 0.03 | 0.03 | 0.04 | 0.00 | 0.00 | 0.01 | 1.467 | 0.011 | 1.04 | 3.6 |
| 9.1 | 2.18 | 2.18 | 2.17 | 0.00 | 0.00 | 0.00 | 0.04 | 0.04 | 0.04 | 0.01 | 0.00 | 0.01 | 1.475 | 0.013 | 1.23 | 3.7 |
| 9.2 | 2.21 | 2.20 | 2.20 | 0.00 | 0.01 | 0.00 | 0.06 | 0.05 | 0.05 | 0.00 | 0.01 | 0.01 | 1.485 | 0.018 | 1.66 | 3.8 |
| 9.3 | 2.23 | 2.24 | 2.22 | 0.00 | -0.01 | 0.00 | 0.07 | 0.06 | 0.08 | 0.01 | 0.02 | 0.00 | 1.494 | 0.023 | 2.16 | 3.9 |
| 9.4 | 2.26 | 2.28 | 2.24 | -0.01 | -0.01 | 0.00 | 0.12 | 0.09 | 0.09 | -0.01 | 0.00 | 0.01 | 1.504 | 0.033 | 3.17 | 4.1 |
| 9.5 | 2.25 | 2.30 | 2.27 | 0.01 | 0.00 | -0.01 | 0.15 | 0.13 | 0.12 | 0.00 | 0.00 | 0.00 | 1.508 | 0.043 | 4.18 | 4.1 |
| 9.6 | 2.28 | 2.33 | 2.27 | 0.00 | -0.02 | 0.01 | 0.15 | 0.17 | 0.14 | 0.00 | 0.01 | 0.00 | 1.515 | 0.051 | 4.98 | 4.2 |
| 9.7 | 2.27 | 2.33 | 2.29 | 0.01 | -0.01 | -0.01 | 0.21 | 0.23 | 0.16 | 0.00 | -0.01 | 0.01 | 1.517 | 0.066 | 6.53 | 4.3 |
| 9.8 | 2.26 | 2.31 | 2.31 | -0.01 | 0.00 | -0.01 | 0.20 | 0.27 | 0.19 | 0.01 | -0.01 | -0.02 | 1.515 | 0.073 | 7.22 | 4.3 |
| 9.9 | 2.29 | 2.28 | 2.32 | 0.01 | 0.00 | 0.01 | 0.21 | 0.29 | 0.21 | -0.01 | 0.00 | -0.01 | 1.517 | 0.078 | 7.88 | 4.3 |
| 10.0 | 2.32 | 2.27 | 2.34 | 0.01 | 0.01 | 0.02 | 0.23 | 0.29 | 0.25 | 0.01 | 0.00 | -0.01 | 1.522 | 0.084 | 8.48 | 4.4 |
| 10.1 | 2.34 | 2.27 | 2.32 | -0.01 | 0.00 | 0.03 | 0.29 | 0.31 | 0.28 | 0.01 | 0.01 | 0.00 | 1.523 | 0.096 | 9.86 | 4.4 |
| 10.2 | 2.31 | 2.27 | 2.34 | 0.00 | -0.01 | 0.01 | 0.34 | 0.30 | 0.28 | 0.00 | 0.00 | 0.01 | 1.522 | 0.101 | 10.49 | 4.4 |
| 10.3 | 2.29 | 2.29 | 2.37 | 0.00 | 0.00 | 0.01 | 0.34 | 0.32 | 0.34 | 0.00 | -0.01 | 0.00 | 1.525 | 0.109 | 11.43 | 4.5 |
| 10.4 | 2.30 | 2.29 | 2.33 | 0.00 | 0.00 | 0.02 | 0.37 | 0.34 | 0.38 | -0.01 | 0.00 | 0.02 | 1.524 | 0.119 | 12.59 | 4.5 |
| 10.5 | 2.27 | 2.31 | 2.34 | 0.00 | -0.01 | 0.00 | 0.39 | 0.37 | 0.39 | -0.01 | -0.01 | 0.02 | 1.523 | 0.126 | 13.39 | 4.5 |
| 10.6 | 2.25 | 2.30 | 2.33 | 0.02 | 0.01 | 0.00 | 0.38 | 0.42 | 0.45 | -0.01 | -0.01 | 0.01 | 1.520 | 0.137 | 14.67 | 4.5 |
| 10.7 | 2.26 | 2.26 | 2.28 | 0.01 | 0.01 | -0.01 | 0.36 | 0.44 | 0.47 | 0.02 | 0.01 | 0.02 | 1.511 | 0.140 | 15.19 | 4.4 |
| 10.8 | 2.28 | 2.24 | 2.24 | 0.00 | -0.02 | -0.02 | 0.36 | 0.42 | 0.44 | 0.00 | 0.00 | 0.01 | 1.508 | 0.135 | 14.81 | 4.4 |
| 10.9 | 2.31 | 2.26 | 2.25 | 0.01 | 0.00 | -0.01 | 0.38 | 0.40 | 0.41 | 0.01 | -0.03 | 0.00 | 1.514 | 0.131 | 14.49 | 4.4 |
| 11.0 | 2.34 | 2.29 | 2.30 | 0.01 | 0.04 | -0.01 | 0.43 | 0.41 | 0.40 | 0.00 | -0.01 | 0.00 | 1.526 | 0.135 | 15.08 | 4.6 |
| 11.1 | 2.32 | 2.31 | 2.34 | 0.02 | 0.02 | -0.01 | 0.47 | 0.45 | 0.46 | 0.01 | 0.03 | 0.00 | 1.532 | 0.149 | 16.82 | 4.7 |
| 11.2 | 2.31 | 2.30 | 2.33 | -0.01 | 0.00 | -0.01 | 0.48 | 0.47 | 0.51 | 0.03 | 0.03 | -0.01 | 1.529 | 0.160 | 18.12 | 4.8 |
| 11.3 | 2.30 | 2.31 | 2.30 | -0.02 | -0.02 | 0.01 | 0.51 | 0.48 | 0.52 | 0.01 | 0.03 | -0.01 | 1.527 | 0.165 | 18.87 | 4.8 |
| 11.4 | 2.29 | 2.32 | 2.30 | -0.03 | -0.03 | 0.01 | 0.51 | 0.52 | 0.53 | 0.00 | 0.01 | 0.01 | 1.526 | 0.169 | 19.56 | 4.8 |
| 11.5 | 2.31 | 2.30 | 2.30 | -0.01 | -0.02 | 0.00 | 0.52 | 0.54 | 0.53 | -0.03 | 0.00 | 0.03 | 1.528 | 0.173 | 20.21 | 4.8 |
| 11.6 | 2.30 | 2.30 | 2.30 | 0.01 | -0.02 | -0.03 | 0.55 | 0.54 | 0.54 | -0.04 | 0.01 | 0.01 | 1.528 | 0.178 | 20.92 | 4.8 |
| 11.7 | 2.31 | 2.32 | 2.33 | 0.04 | -0.03 | -0.03 | 0.55 | 0.56 | 0.55 | -0.02 | 0.00 | -0.02 | 1.534 | 0.179 | 21.28 | 4.9 |
| 11.8 | 2.34 | 2.33 | 2.36 | 0.04 | -0.04 | -0.01 | 0.57 | 0.59 | 0.60 | 0.01 | -0.02 | -0.03 | 1.542 | 0.191 | 22.87 | 5.1 |
| 11.9 | 2.35 | 2.32 | 2.34 | 0.03 | -0.02 | 0.02 | 0.62 | 0.63 | 0.66 | 0.03 | -0.04 | -0.02 | 1.542 | 0.206 | 24.87 | 5.2 |
| 12.0 | 2.34 | 2.30 | 2.31 | 0.02 | 0.01 | 0.01 | 0.67 | 0.67 | 0.68 | 0.04 | -0.03 | 0.00 | 1.537 | 0.219 | 26.67 | 5.2 |
| 12.1 | 2.29 | 2.26 | 2.29 | 0.00 | 0.00 | 0.00 | 0.70 | 0.68 | 0.69 | 0.05 | -0.02 | -0.01 | 1.527 | 0.225 | 27.60 | 5.1 |
| 12.2 | 2.29 | 2.25 | 2.28 | -0.03 | 0.01 | 0.01 | 0.69 | 0.66 | 0.68 | 0.04 | -0.01 | -0.02 | 1.524 | 0.223 | 27.54 | 5.1 |
| 12.3 | 2.29 | 2.28 | 2.30 | -0.04 | 0.00 | 0.03 | 0.72 | 0.65 | 0.69 | 0.02 | 0.00 | -0.01 | 1.530 | 0.224 | 27.93 | 5.1 |
| 12.4 | 2.26 | 2.31 | 2.32 | -0.03 | -0.02 | 0.04 | 0.76 | 0.68 | 0.73 | 0.00 | -0.01 | 0.02 | 1.534 | 0.235 | 29.56 | 5.3 |
| 12.5 | 2.23 | 2.33 | 2.30 | -0.01 | -0.01 | 0.01 | 0.75 | 0.72 | 0.78 | -0.01 | -0.03 | 0.03 | 1.533 | 0.245 | 31.06 | 5.3 |
| 12.6 | 2.22 | 2.33 | 2.28 | 0.00 | 0.00 | -0.01 | 0.74 | 0.79 | 0.80 | 0.00 | -0.02 | 0.01 | 1.530 | 0.253 | 32.29 | 5.3 |
| 12.7 | 2.25 | 2.29 | 2.26 | 0.00 | -0.01 | 0.00 | 0.73 | 0.84 | 0.83 | 0.01 | -0.03 | -0.01 | 1.529 | 0.262 | 33.67 | 5.4 |
| 12.8 | 2.27 | 2.25 | 2.21 | -0.01 | 0.01 | 0.01 | 0.77 | 0.85 | 0.82 | 0.02 | -0.02 | 0.01 | 1.522 | 0.267 | 34.65 | 5.4 |
| 12.9 | 2.28 | 2.23 | 2.24 | -0.01 | 0.00 | 0.00 | 0.81 | 0.85 | 0.79 | 0.02 | -0.02 | 0.01 | 1.523 | 0.267 | 34.92 | 5.4 |
| 13.0 | 2.27 | 2.23 | 2.28 | -0.02 | 0.00 | -0.01 | 0.85 | 0.86 | 0.82 | 0.02 | -0.04 | 0.00 | 1.528 | 0.276 | 36.37 | 5.5 |
| 13.1 | 2.24 | 2.23 | 2.28 | -0.04 | 0.01 | 0.00 | 0.86 | 0.89 | 0.86 | 0.02 | -0.04 | -0.03 | 1.527 | 0.285 | 37.89 | 5.6 |
| 13.2 | 2.26 | 2.21 | 2.30 | -0.04 | 0.03 | 0.04 | 0.88 | 0.93 | 0.91 | -0.01 | -0.04 | -0.03 | 1.531 | 0.297 | 39.76 | 5.7 |
| 13.3 | 2.23 | 2.14 | 2.27 | -0.02 | 0.05 | 0.06 | 0.95 | 0.93 | 0.98 | -0.02 | -0.01 | 0.01 | 1.521 | 0.314 | 42.36 | 5.7 |
| 13.4 | 2.16 | 2.15 | 2.24 | -0.02 | 0.04 | 0.05 | 0.95 | 0.89 | 1.01 | -0.01 | 0.00 | 0.05 | 1.511 | 0.315 | 42.74 | 5.6 |
| 13.5 | 2.16 | 2.18 | 2.22 | -0.02 | 0.03 | 0.01 | 0.93 | 0.91 | 1.06 | -0.01 | 0.02 | 0.06 | 1.512 | 0.319 | 43.71 | 5.7 |
| 13.6 | 2.17 | 2.18 | 2.15 | -0.03 | 0.01 | -0.01 | 0.94 | 0.94 | 1.10 | -0.02 | 0.03 | 0.05 | 1.509 | 0.329 | 45.32 | 5.8 |
| 13.7 | 2.17 | 2.19 | 2.12 | -0.02 | -0.01 | -0.02 | 0.98 | 0.98 | 1.09 | -0.02 | 0.02 | 0.03 | 1.508 | 0.336 | 46.62 | 5.8 |
| 13.8 | 2.16 | 2.18 | 2.12 | -0.01 | -0.03 | -0.01 | 1.00 | 1.05 | 1.13 | -0.02 | 0.01 | 0.01 | 1.508 | 0.350 | 48.98 | 5.9 |
| 13.9 | 2.15 | 2.12 | 2.05 | -0.02 | -0.03 | -0.01 | 1.03 | 1.08 | 1.20 | -0.03 | -0.03 | 0.02 | 1.497 | 0.368 | 51.91 | 6.0 |
| 14.0 | 2.12 | 2.08 | 1.94 | 0.00 | -0.01 | -0.01 | 1.07 | 1.11 | 1.17 | -0.03 | -0.04 | 0.02 | 1.479 | 0.378 | 53.60 | 5.9 |
| 14.1 | 2.08 | 1.99 | 1.91 | 0.00 | 0.01 | 0.00 | 1.09 | 1.12 | 1.12 | -0.02 | -0.05 | 0.02 | 1.462 | 0.380 | 54.31 | 5.8 |
| 14.2 | 2.04 | 1.95 | 1.89 | 0.00 | 0.03 | 0.01 | 1.11 | 1.06 | 1.09 | -0.03 | -0.04 | 0.02 | 1.449 | 0.375 | 54.02 | 5.6 |
| 14.3 | 1.98 | 1.95 | 1.89 | 0.01 | 0.03 | 0.00 | 1.10 | 1.03 | 1.08 | -0.03 | -0.02 | 0.04 | 1.442 | 0.372 | 53.95 | 5.5 |
| 14.4 | 1.96 | 1.96 | 1.84 | 0.01 | 0.02 | -0.01 | 1.08 | 1.03 | 1.08 | -0.01 | -0.03 | 0.04 | 1.434 | 0.370 | 54.06 | 5.4 |
| 14.5 | 1.95 | 1.96 | 1.81 | -0.01 | 0.04 | -0.02 | 1.06 | 1.02 | 1.03 | -0.01 | -0.04 | 0.04 | 1.428 | 0.363 | 53.28 | 5.2 |
| 14.6 | 1.96 | 1.97 | 1.83 | -0.01 | 0.06 | -0.04 | 1.05 | 1.04 | 0.98 | -0.03 | -0.03 | 0.04 | 1.432 | 0.359 | 53.07 | 5.2 |
| 14.7 | 1.94 | 1.96 | 1.85 | 0.00 | 0.06 | -0.05 | 1.08 | 1.08 | 0.97 | -0.05 | 0.00 | 0.03 | 1.430 | 0.365 | 54.38 | 5.3 |
| 14.8 | 1.91 | 1.90 | 1.86 | 0.02 | 0.06 | -0.04 | 1.04 | 1.10 | 0.94 | -0.05 | 0.01 | 0.01 | 1.422 | 0.362 | 54.23 | 5.2 |
| 14.9 | 1.94 | 1.87 | 1.91 | 0.03 | 0.05 | -0.04 | 1.03 | 1.07 | 0.95 | -0.03 | 0.02 | 0.02 | 1.426 | 0.356 | 53.77 | 5.1 |
| 15.0 | 1.95 | 1.86 | 1.92 | 0.04 | 0.05 | -0.06 | 1.05 | 1.05 | 0.97 | -0.03 | 0.02 | 0.01 | 1.428 | 0.359 | 54.54 | 5.2 |
| 15.1 | 1.95 | 1.87 | 1.94 | 0.04 | 0.05 | -0.06 | 1.06 | 1.03 | 0.99 | -0.02 | 0.02 | -0.01 | 1.431 | 0.359 | 54.88 | 5.2 |
| 15.2 | 1.95 | 1.88 | 1.95 | 0.05 | 0.05 | -0.05 | 1.10 | 1.03 | 1.04 | -0.02 | 0.03 | -0.02 | 1.436 | 0.368 | 56.66 | 5.4 |
| 15.3 | 1.91 | 1.87 | 1.92 | 0.06 | 0.04 | -0.05 | 1.10 | 1.03 | 1.08 | -0.01 | 0.06 | -0.02 | 1.428 | 0.374 | 57.99 | 5.4 |
| 15.4 | 1.94 | 1.89 | 1.90 | 0.05 | 0.02 | -0.05 | 1.09 | 1.02 | 1.08 | 0.01 | 0.05 | -0.04 | 1.431 | 0.372 | 58.09 | 5.4 |
| 15.5 | 1.94 | 1.91 | 1.87 | 0.05 | 0.01 | -0.03 | 1.16 | 1.05 | 1.11 | 0.02 | 0.05 | -0.05 | 1.433 | 0.385 | 60.52 | 5.5 |
| 15.6 | 1.86 | 1.88 | 1.85 | 0.04 | -0.01 | -0.02 | 1.18 | 1.07 | 1.09 | 0.02 | 0.04 | -0.05 | 1.421 | 0.392 | 61.90 | 5.5 |
| 15.7 | 1.83 | 1.88 | 1.86 | 0.04 | -0.01 | -0.01 | 1.14 | 1.07 | 1.10 | 0.04 | 0.03 | -0.03 | 1.416 | 0.389 | 61.94 | 5.4 |
| 15.8 | 1.84 | 1.88 | 1.84 | 0.02 | -0.01 | -0.02 | 1.12 | 1.08 | 1.12 | 0.05 | 0.02 | -0.03 | 1.416 | 0.390 | 62.40 | 5.4 |
| 15.9 | 1.85 | 1.87 | 1.80 | 0.00 | 0.00 | -0.01 | 1.12 | 1.09 | 1.12 | 0.04 | 0.01 | -0.05 | 1.414 | 0.393 | 63.41 | 5.5 |
| 16.0 | 1.85 | 1.85 | 1.80 | 0.01 | 0.01 | 0.00 | 1.12 | 1.10 | 1.09 | 0.03 | 0.02 | -0.05 | 1.410 | 0.392 | 63.54 | 5.4 |
| 16.1 | 1.89 | 1.85 | 1.82 | -0.01 | 0.00 | 0.01 | 1.13 | 1.09 | 1.11 | 0.03 | 0.04 | -0.05 | 1.417 | 0.392 | 63.96 | 5.5 |
| 16.2 | 1.89 | 1.86 | 1.78 | -0.01 | -0.02 | 0.03 | 1.19 | 1.11 | 1.13 | 0.02 | 0.03 | -0.04 | 1.417 | 0.404 | 66.31 | 5.6 |
| 16.3 | 1.85 | 1.84 | 1.76 | 0.00 | -0.01 | 0.04 | 1.23 | 1.11 | 1.10 | 0.01 | 0.01 | -0.04 | 1.409 | 0.408 | 67.32 | 5.6 |
| 16.4 | 1.82 | 1.86 | 1.79 | 0.00 | 0.00 | 0.05 | 1.23 | 1.11 | 1.08 | 0.02 | 0.02 | -0.02 | 1.409 | 0.404 | 67.16 | 5.5 |
| 16.5 | 1.81 | 1.87 | 1.81 | -0.02 | -0.01 | 0.04 | 1.25 | 1.13 | 1.09 | 0.02 | 0.02 | 0.00 | 1.413 | 0.409 | 68.48 | 5.7 |
| 16.6 | 1.78 | 1.88 | 1.82 | -0.01 | -0.01 | 0.04 | 1.27 | 1.16 | 1.11 | -0.01 | 0.02 | 0.00 | 1.415 | 0.418 | 70.31 | 5.8 |
| 16.7 | 1.73 | 1.87 | 1.81 | 0.02 | -0.03 | 0.05 | 1.27 | 1.22 | 1.14 | -0.01 | 0.03 | 0.03 | 1.410 | 0.429 | 72.60 | 5.9 |
| 16.8 | 1.73 | 1.82 | 1.80 | 0.02 | -0.04 | 0.02 | 1.26 | 1.24 | 1.15 | 0.01 | 0.01 | 0.05 | 1.403 | 0.433 | 73.70 | 5.9 |
| 16.9 | 1.70 | 1.78 | 1.81 | 0.02 | -0.03 | -0.01 | 1.27 | 1.23 | 1.15 | 0.03 | 0.00 | 0.03 | 1.398 | 0.436 | 74.69 | 5.9 |
| 17.0 | 1.66 | 1.77 | 1.81 | 0.00 | -0.04 | -0.02 | 1.26 | 1.22 | 1.19 | 0.04 | -0.02 | 0.01 | 1.393 | 0.439 | 75.64 | 5.9 |
| 17.1 | 1.63 | 1.77 | 1.79 | -0.02 | -0.03 | -0.01 | 1.23 | 1.23 | 1.21 | 0.03 | -0.04 | 0.00 | 1.387 | 0.440 | 76.33 | 5.8 |
| 17.2 | 1.65 | 1.76 | 1.77 | -0.02 | 0.00 | 0.01 | 1.17 | 1.23 | 1.22 | 0.01 | -0.05 | -0.01 | 1.384 | 0.435 | 75.88 | 5.7 |
| 17.3 | 1.69 | 1.76 | 1.76 | -0.02 | 0.02 | 0.01 | 1.17 | 1.24 | 1.22 | 0.01 | -0.04 | 0.01 | 1.388 | 0.436 | 76.45 | 5.8 |
| 17.4 | 1.71 | 1.74 | 1.76 | -0.02 | 0.03 | 0.01 | 1.18 | 1.23 | 1.24 | -0.01 | -0.03 | 0.01 | 1.388 | 0.438 | 77.22 | 5.8 |
| 17.5 | 1.74 | 1.77 | 1.75 | 0.00 | 0.04 | 0.01 | 1.18 | 1.21 | 1.26 | -0.01 | -0.02 | 0.03 | 1.395 | 0.438 | 77.61 | 5.9 |
| 17.6 | 1.77 | 1.80 | 1.72 | 0.01 | 0.04 | -0.02 | 1.24 | 1.26 | 1.27 | 0.00 | -0.01 | 0.03 | 1.401 | 0.449 | 80.15 | 6.1 |
| 17.7 | 1.74 | 1.78 | 1.71 | 0.00 | 0.04 | -0.04 | 1.27 | 1.30 | 1.25 | 0.00 | -0.01 | 0.01 | 1.396 | 0.456 | 81.81 | 6.1 |
| 18.0 | 1.76 | 1.76 | 1.74 | 0.01 | 0.05 | 0.00 | 1.37 | 1.42 | 1.28 | -0.01 | 0.04 | 0.00 | 1.408 | 0.482 | 87.85 | 6.6 |
| 18.5 | 1.50 | 1.54 | 1.62 | -0.02 | -0.01 | -0.01 | 1.58 | 1.46 | 1.48 | -0.02 | 0.03 | -0.03 | 1.363 | 0.552 | 103.49 | 7.4 |
| 19.0 | 1.32 | 1.43 | 1.42 | 0.04 | -0.01 | 0.00 | 1.43 | 1.48 | 1.57 | 0.01 | 0.02 | 0.03 | 1.310 | 0.570 | 109.78 | 7.4 |
| 19.5 | 1.32 | 1.26 | 1.26 | 0.00 | -0.02 | -0.02 | 1.41 | 1.51 | 1.50 | 0.05 | 0.00 | 0.00 | 1.271 | 0.581 | 114.73 | 7.5 |
| 20.0 | 1.23 | 1.19 | 1.15 | -0.03 | 0.00 | 0.00 | 1.40 | 1.35 | 1.39 | 0.04 | 0.00 | -0.03 | 1.227 | 0.562 | 113.94 | 7.0 |
| 20.5 | 1.24 | 1.28 | 1.15 | -0.04 | -0.04 | -0.01 | 1.45 | 1.38 | 1.28 | -0.01 | 0.06 | -0.03 | 1.236 | 0.553 | 115.00 | 6.8 |
| 21.0 | 1.15 | 1.25 | 1.19 | -0.05 | -0.04 | 0.04 | 1.52 | 1.45 | 1.34 | 0.00 | 0.00 | 0.00 | 1.238 | 0.580 | 123.38 | 7.4 |
| 21.5 | 1.01 | 1.22 | 1.19 | -0.07 | -0.03 | -0.03 | 1.43 | 1.55 | 1.38 | -0.04 | 0.02 | -0.01 | 1.221 | 0.595 | 129.61 | 7.7 |
| 22.0 | 0.93 | 1.05 | 1.15 | 0.02 | -0.05 | 0.02 | 1.47 | 1.73 | 1.55 | -0.03 | 0.02 | -0.02 | 1.211 | 0.653 | 145.61 | 8.9 |
| 22.5 | 0.82 | 0.76 | 0.95 | -0.01 | -0.08 | 0.01 | 1.53 | 1.70 | 1.68 | -0.03 | -0.07 | 0.01 | 1.158 | 0.707 | 161.12 | 10.2 |
| 23.0 | 0.66 | 0.58 | 0.76 | -0.03 | 0.00 | -0.03 | 1.51 | 1.65 | 1.71 | -0.03 | -0.02 | 0.03 | 1.100 | 0.738 | 171.96 | 11.2 |
| 23.5 | 0.60 | 0.47 | 0.52 | 0.02 | 0.01 | 0.00 | 1.40 | 1.52 | 1.55 | -0.02 | -0.07 | 0.02 | 1.028 | 0.724 | 172.55 | 11.3 |
| 24.0 | 0.59 | 0.42 | 0.57 | 0.03 | 0.06 | -0.02 | 1.38 | 1.36 | 1.46 | -0.02 | -0.04 | -0.01 | 1.006 | 0.697 | 169.49 | 10.8 |
| 24.5 | 0.28 | 0.21 | 0.21 | -0.04 | 0.06 | 0.00 | 1.35 | 1.46 | 1.55 | -0.09 | 0.01 | -0.07 | 0.923 | 0.786 | 195.24 | 14.5 |
| 25.0 | 0.18 | -0.03 | 0.02 | 0.07 | 0.00 | 0.04 | 1.22 | 1.10 | 1.09 | -0.05 | 0.05 | -0.02 | 0.773 | 0.735 | 186.14 | 16.2 |

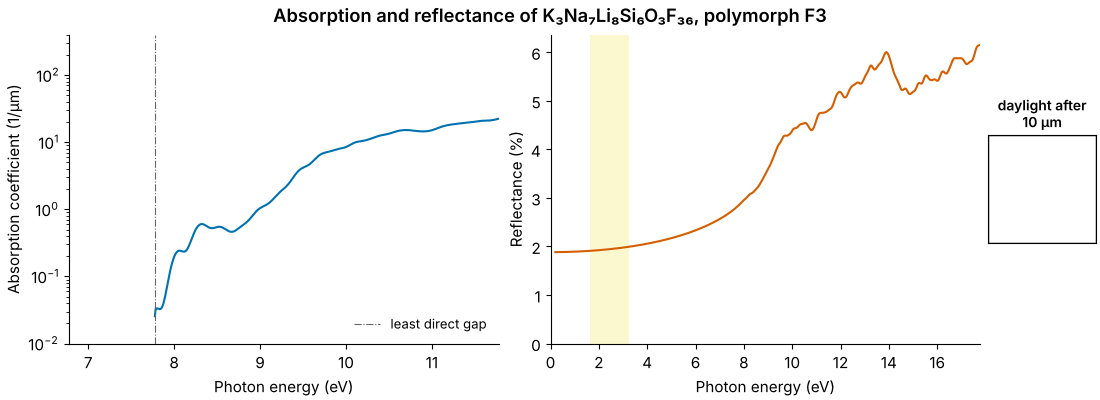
The absorption coefficient of the mean permittivity (left), and the reflectance face on as a mean over polarisations, smoothed by 0.05 eV (middle), moved up by 1.34 eV to HSE06's gap. Yellow marks the visible range. The square is the colour of daylight after 10 µm of the crystal, with no loss to reflection.

Daylight that has passed 10 µm of the crystal has the CIELAB coordinates L* 100, a* 0, b* 0, which is colourless. With no shift it has L* 100, a* 0, b* 0, which is colourless. Daylight and the eye are the CIE's standards, D65 and the observer of 1931.

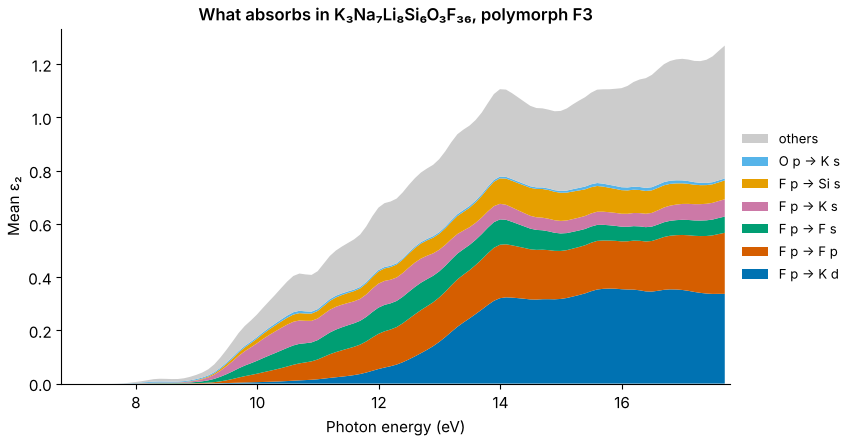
The mean ε₂, moved up by 1.34 eV to HSE06's gap, smoothed by 0.1 eV and split by the shells on which its transitions start and end. The shares are those at the coarser mesh's points, by the states' weights in the atoms' spheres.

#### Energy loss and films

A fast electron loses energy in proportion to −Im(1/ε), which peaks at a plasmon, where ε₁ passes through zero. A peak at which ε₁ stays far from zero comes from transitions between bands, and the main plasmon can lie above the range shown. Local fields, which are left out, move such peaks, and transitions above 30 eV count here only by their static part. The curve is highest near the end of its range, and isn't reliable there, since local fields can damp such a rise strongly and the calculated bands are running out.

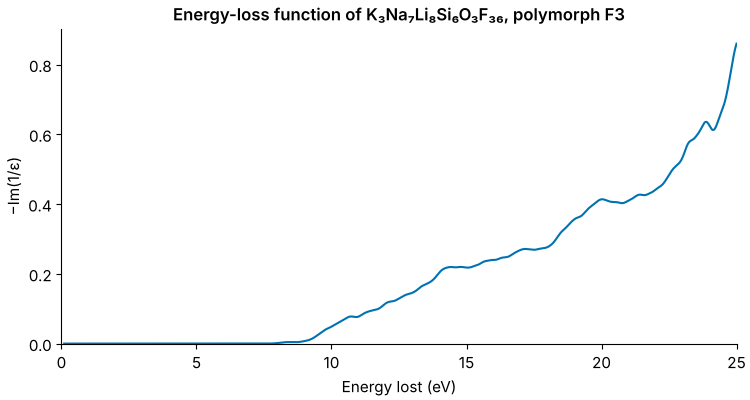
The loss function of the mean permittivity, as fast electrons would see it at small angles, moved up by 1.34 eV to HSE06's gap, smoothed by 0.1 eV.

A free-standing film of thickness d passes the share |(1 − r²) e^(iδ) / (1 − r² e^(2iδ))|² of the light, with r = (√ε − 1)/(√ε + 1) and δ = 2π √ε d/λ. The table gives it in %, for the mean permittivity.

| Wavelength (nm) | 50 nm | 200 nm | 1000 nm |
| --- | --- | --- | --- |
| 193 | 94.0 | 97.6 | 97.1 |
| 248 | 91.8 | 97.7 | 98.2 |
| 355 | 93.3 | 92.3 | 92.3 |
| 405 | 94.3 | 94.6 | 92.6 |
| 486 | 95.6 | 99.4 | 92.7 |
| 589 | 96.7 | 99.2 | 92.6 |
| 656 | 97.3 | 97.4 | 99.9 |
| 1064 | 98.9 | 92.7 | 92.7 |
| 1550 | 99.5 | 94.3 | 95.1 |
| 2500 | 99.8 | 97.1 | 99.8 |

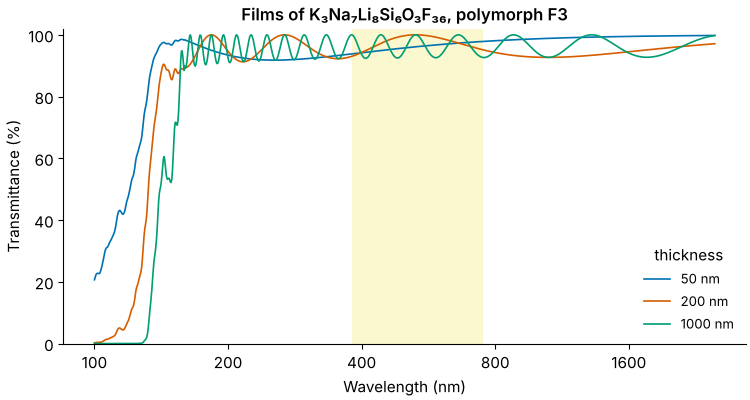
The transmittance of free-standing films of fine grains, with their interference fringes, moved up by 1.34 eV to HSE06's gap. Yellow marks the visible range.

#### Refractive index

Under the gap the principal indices are the roots of the tensor's eigenvalues, and the birefringence is the greatest less the least. The lattice's part, which lowers the index in the infrared, is left out.

| Wavelength (nm) | Least | Middle | Greatest | Mean | Birefringence |
| --- | --- | --- | --- | --- | --- |
| 193 | 1.367 | 1.369 | 1.370 | 1.368 | 0.002 |
| 248 | 1.344 | 1.346 | 1.347 | 1.346 | 0.002 |
| 355 | 1.330 | 1.331 | 1.331 | 1.331 | 0.002 |
| 405 | 1.327 | 1.328 | 1.328 | 1.328 | 0.002 |
| 486 | 1.324 | 1.325 | 1.325 | 1.325 | 0.002 |
| 589 | 1.321 | 1.323 | 1.323 | 1.323 | 0.002 |
| 656 | 1.321 | 1.322 | 1.322 | 1.322 | 0.002 |
| 1064 | 1.318 | 1.320 | 1.320 | 1.319 | 0.002 |
| 1550 | 1.318 | 1.319 | 1.319 | 1.319 | 0.002 |
| 2500 | 1.317 | 1.319 | 1.319 | 1.318 | 0.002 |
| 5000 | 1.317 | 1.318 | 1.319 | 1.318 | 0.002 |

The Abbe number is (n₅₈₉ − 1)/(n₄₈₆ − n₆₅₆) = 0.3225/0.00299 = 108. Infrared phonons and excitons, which are missing, would both lower it.

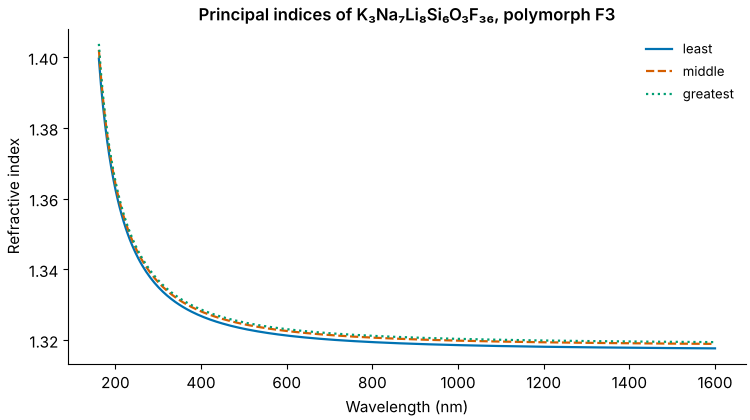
The three principal refractive indices where the crystal doesn't absorb by direct transitions, moved up by 1.34 eV to HSE06's gap. The lattice's part is left out.

Up to 5.83 eV the mean permittivity fits Sellmeier's form n² = 1.2554 + 0.4820 λ²/(λ² − 0.00813), with λ in µm, and misses by 3.0e-05 as a root mean square. From it come the group index, n − λ dn/dλ, and the dispersion of the group velocity, λ³/(2πc²) d²n/dλ². The lattice's part, which turns the dispersion negative in the infrared, is left out.

| Wavelength (nm) | Index | Group index | Dispersion (fs²/mm) |
| --- | --- | --- | --- |
| 248 | 1.346 | 1.409 | 98 |
| 355 | 1.331 | 1.357 | 55 |
| 405 | 1.328 | 1.348 | 46 |
| 486 | 1.325 | 1.338 | 36 |
| 589 | 1.322 | 1.331 | 29 |
| 656 | 1.322 | 1.329 | 26 |
| 1064 | 1.319 | 1.322 | 15 |
| 1550 | 1.319 | 1.320 | 10 |
| 2500 | 1.318 | 1.319 | 6 |

#### Excitons

The band structure's run gave the edges' curvatures along x, y and z, as inverse masses in units of the free electron's: 0.147, 0.021, 0.000 for holes and 1.480, 1.512, 1.428 for electrons. Their means are 0.056 and 1.473, so the reduced mass is μ = 1/(0.056 + 1.473) = 0.654. With the electronic permittivity ε = 1.74, the hydrogen model binds an exciton by 13.606 eV × μ/ε² = 2947 meV, at a radius of 0.529 Å × ε/μ = 1.4 Å. That radius is under 8 Å, the least at which the model is trusted here, so the number only says that the exciton is tightly bound.

#### Error bars

Each value was found again from the coarser mesh's spectrum, and with the gap raised by its own error bar. Its error bar is the root of the sum of the two changes' squares. That covers the sampling of the Brillouin zone alone. The last column has each value with r²SCAN+rVV10's own gap, and so shows how much it hangs on the functional. Neither covers excitons, local fields or the lattice's motion.

|  | Finer mesh | Coarser mesh | Gap raised by its error bar | ± | With no shift |
| --- | --- | --- | --- | --- | --- |
| Mean electronic permittivity after the shift | 1.737 | 1.737 | 1.737 | 0.000 | 1.798 |
| Least principal permittivity | 1.735 | 1.735 | 1.735 | 0.000 | 1.795 |
| Greatest principal permittivity | 1.739 | 1.739 | 1.739 | 0.000 | 1.800 |
| Mean index at 589 nm | 1.3225 | 1.3225 | 1.3225 | 0.0000 | 1.3466 |
| Birefringence at 589 nm without local fields | 0.0018 | 0.0018 | 0.0018 | 0.0000 | 0.0020 |
| Abbe number | 107.8 | 107.8 | 107.8 | 0.0 | 87.1 |
| Energy at which absorption first reaches 1 per µm (eV) | 8.980 | 8.861 | 8.983 | 0.119 | 7.738 |
| Absorption 0.5 eV above the least direct gap (1/µm) | 0.56 | 0.18 | 0.56 | 0.38 | 0.46 |
| Absorption 1 eV above the least direct gap (1/µm) | 0.55 | 0.82 | 0.55 | 0.27 | 0.46 |
| Reflectance at 589 nm (%) | 1.93 | 1.93 | 1.93 | 0.00 | 2.18 |

The error bar of HSE06's gaps is the 0.0022 eV between its two meshes, and covers the mesh alone.

#### Limits

The shift rests on HSE06. Another hybrid can give another gap, which the error bars don't cover.

The exciton's radius is too small for the hydrogen model, so its binding is only a rough size.

Local fields differ between the axes, so they can change the birefringence by far more than its error bar here. A self-consistent response to a field includes them, and this spectrum doesn't.

Gaussians at a few k-points give the absorption just above the edge as separate bumps, and what they spill under the least direct gap is cut from ε₂ but kept in ε₁. So the onset and any thin film's efficiency are rough.

HSE06's gap may not have fully settled, since a run with more cycles gives a slightly different one. The error bars don't cover that.



Further known sources of error: the limited number of empty bands; the electrons' incomplete convergence.

## Carrier masses of K3Na7Li8Si6O3F36 (F3)

The bands are VASP's, in r²SCAN, with a Hubbard U where the polymorph has one.

The values are those of one ordering, F3-1, which stands for 96% of the polymorph at 300 K. The other orderings are left out, and so is the scattering by disorder.

### The bands

The cell, in Å, is the one relaxed in r²SCAN+rVV10, with 63 atoms. Tensors below are in its Cartesian frame, directions in square brackets are the nearest short multiples of its vectors, within 8°, and k-points are fractions of its reciprocal vectors.

```
    7.4370     0.0029    -0.0018
   -0.9834    10.3589    -0.0020
   -1.1806    -4.8785     9.4996
```

The density was found in r²SCAN without spin–orbit coupling, in VASP, with plane waves to 500 eV on a 4×3×3 mesh. rVV10, which serves the forces, is left out.

VASP printed these iterations, with the energy, its change and the residuals:

```
       N       E                     dE             d eps       ncg     rms          rms(c)
DAV:   1    -0.468726132464E+03   -0.46873E+03   -0.10374E+01 12680   0.142E+01    0.554E+00
DAV:   2    -0.468635466173E+03    0.90666E-01   -0.90946E-01 13784   0.563E+00    0.441E+00
DAV:   3    -0.468616087185E+03    0.19379E-01   -0.25827E-01 15088   0.217E+00    0.140E+00
DAV:   4    -0.468612798191E+03    0.32890E-02   -0.40377E-02 15464   0.923E-01    0.479E-01
DAV:   5    -0.468611226510E+03    0.15717E-02   -0.40374E-03 14720   0.271E-01    0.100E-01
DAV:   6    -0.468610995722E+03    0.23079E-03   -0.92523E-04 12256   0.152E-01    0.749E-02
DAV:   7    -0.468610736302E+03    0.25942E-03   -0.14258E-04  8608   0.126E-01    0.175E-02
DAV:   8    -0.468610608559E+03    0.12774E-03   -0.48252E-04 10800   0.980E-02    0.246E-02
DAV:   9    -0.468610603183E+03    0.53758E-05   -0.19826E-04  7376   0.660E-02    0.973E-03
DAV:  10    -0.468610614169E+03   -0.10986E-04   -0.47503E-05  6320   0.509E-02
   1 F= -.46861061E+03 E0= -.46861061E+03  d E =-.643767E-12
```

Transport needs the bands' slopes within a few kT of each edge, which a uniform mesh smooths over where a valley is narrow. So the levels were found on a 6×6×6 mesh, and its spacing was then halved, up to three times, wherever a band bends sharply near an edge. That gave 155 distinct k-points, 112 of them on the uniform mesh. 6 valence and 3 conduction bands come within 1.2 eV of the edges, and BoltzTraP2 fitted each by a Fourier series that reaches 105 Å in real space. The density, the levels and the fit took 12320 s on 16 CPUs (Intel Xeon @ 2.80GHz).

These are the levels in eV that VASP returned at those k-points, beginning with the nearest to either edge. V1 is the highest valence level and C1 the lowest conduction level.

| k | V3 | V2 | V1 | C1 | C2 | C3 |
| --- | --- | --- | --- | --- | --- | --- |
| (0, 0, 0) | −0.1622 | −0.1100 | 0.0852 | 6.6556 | 8.1634 | 8.4790 |
| (0, 0, 0.083) | −0.1623 | −0.1101 | 0.0851 | 6.6724 | 8.1461 | 8.4034 |
| (0, 0, 0.167) | −0.1626 | −0.1102 | 0.0850 | 6.7219 | 8.0794 | 8.2750 |
| (0, 0.083, −0.083) | −0.1623 | −0.1103 | 0.0850 | 6.6750 | 8.1181 | 8.4728 |
| (0, 0.083, 0) | −0.1622 | −0.1103 | 0.0849 | 6.6742 | 8.1228 | 8.4529 |
| (0, 0.083, −0.25) | −0.1629 | −0.1105 | 0.0849 | 6.7739 | 7.9891 | 8.2209 |
| (0, 0.083, −0.167) | −0.1626 | −0.1104 | 0.0849 | 6.7090 | 8.0783 | 8.3543 |
| (0, 0, 0.25) | −0.1629 | −0.1104 | 0.0848 | 6.8003 | 7.9376 | 8.1946 |
| (0, 0.083, 0.083) | −0.1623 | −0.1105 | 0.0848 | 6.7066 | 8.0965 | 8.3111 |
| (0, 0, 0.333) | −0.1634 | −0.1106 | 0.0846 | 6.8998 | 7.7641 | 8.1537 |
| (0, 0.083, 0.167) | −0.1626 | −0.1106 | 0.0846 | 6.7701 | 8.0223 | 8.1661 |
| (0, 0, 0.5) | −0.1637 | −0.1108 | 0.0845 | 7.0508 | 7.5446 | 8.1241 |
| (0, 0.167, −0.167) | −0.1626 | −0.1110 | 0.0845 | 6.7322 | 8.0090 | 8.4163 |
| (0, 0.167, −0.25) | −0.1630 | −0.1112 | 0.0844 | 6.7819 | 7.9601 | 8.2627 |
| (0, 0.167, −0.083) | −0.1623 | −0.1110 | 0.0844 | 6.7143 | 8.0262 | 8.4832 |
| (0, 0.167, −0.333) | −0.1633 | −0.1113 | 0.0843 | 6.8596 | 7.8834 | 8.1008 |
| (0, 0.167, 0) | −0.1622 | −0.1112 | 0.0842 | 6.7291 | 8.0093 | 8.3993 |
| (0, 0.167, 0.083) | −0.1624 | −0.1113 | 0.0841 | 6.7759 | 7.9679 | 8.2361 |
| (0, 0.167, 0.5) | −0.1637 | −0.1116 | 0.0840 | 7.0527 | 7.6473 | 7.9257 |
| (0, 0.167, 0.167) | −0.1626 | −0.1115 | 0.0839 | 6.8511 | 7.9089 | 8.0622 |
| (0, 0.167, 0.333) | −0.1633 | −0.1117 | 0.0838 | 7.0445 | 7.6656 | 7.9079 |
| (0, 0.25, −0.25) | −0.1630 | −0.1121 | 0.0838 | 6.8246 | 7.8630 | 8.3216 |
| (0, 0.25, −0.167) | −0.1626 | −0.1121 | 0.0837 | 6.7910 | 7.8963 | 8.4032 |
| (0, 0.25, −0.083) | −0.1624 | −0.1121 | 0.0836 | 6.7888 | 7.8890 | 8.4203 |
| (0, 0.25, 0) | −0.1623 | −0.1123 | 0.0834 | 6.8182 | 7.8465 | 8.3486 |
| (0, 0.333, −0.333) | −0.1633 | −0.1131 | 0.0832 | 6.9468 | 7.6930 | 8.2384 |
| (0, 0.333, 0.5) | −0.1636 | −0.1133 | 0.0830 | 7.1030 | 7.5816 | 7.9517 |
| (0, 0.333, −0.167) | −0.1627 | −0.1132 | 0.0830 | 6.8827 | 7.7603 | 8.2916 |
| (0, 0.333, 0) | −0.1623 | −0.1133 | 0.0827 | 6.9372 | 7.6615 | 8.3110 |
| (0, 0.333, 0.333) | −0.1633 | −0.1136 | 0.0827 | 7.2117 | 7.5417 | 7.7715 |
| (0, 0.333, 0.167) | −0.1627 | −0.1137 | 0.0825 | 7.0893 | 7.5531 | 7.9995 |
| (0, 0.5, 0.5) | −0.1637 | −0.1141 | 0.0825 | 7.1807 | 7.4128 | 8.1693 |
| (0.083, 0, 0) | −0.1617 | −0.1107 | 0.0824 | 6.6846 | 8.1737 | 8.4792 |
| (0.083, 0, 0.083) | −0.1619 | −0.1107 | 0.0824 | 6.7081 | 8.1496 | 8.3820 |
| (0.083, 0, −0.083) | −0.1617 | −0.1106 | 0.0824 | 6.6944 | 8.1635 | 8.4414 |
| (0, 0.5, 0.333) | −0.1634 | −0.1142 | 0.0823 | 7.1412 | 7.4951 | 8.0277 |
| (0.083, 0, 0.167) | −0.1622 | −0.1109 | 0.0823 | 6.7632 | 8.0714 | 8.2614 |
| (0.083, 0, −0.167) | −0.1620 | −0.1108 | 0.0823 | 6.7367 | 8.1103 | 8.3190 |
| (0.083, 0.083, −0.167) | −0.1621 | −0.1109 | 0.0823 | 6.7307 | 8.0956 | 8.3962 |
| (0.083, 0.083, −0.083) | −0.1619 | −0.1108 | 0.0823 | 6.7038 | 8.1261 | 8.4899 |
| (0.083, 0, −0.25) | −0.1622 | −0.1109 | 0.0822 | 6.8088 | 7.9868 | 8.2261 |
| (0.083, 0.083, 0) | −0.1619 | −0.1109 | 0.0822 | 6.7099 | 8.1236 | 8.4350 |
| (0.083, 0.083, −0.25) | −0.1624 | −0.1110 | 0.0822 | 6.7888 | 8.0228 | 8.2578 |
| (0.083, −0.083, 0) | −0.1616 | −0.1109 | 0.0822 | 6.6961 | 8.1436 | 8.4794 |
| (0.083, −0.083, 0.083) | −0.1618 | −0.1110 | 0.0822 | 6.7038 | 8.1316 | 8.4616 |
| (0.083, −0.083, 0.167) | −0.1621 | −0.1111 | 0.0822 | 6.7440 | 8.0827 | 8.3387 |
| (0.083, 0.083, 0.083) | −0.1620 | −0.1111 | 0.0821 | 6.7485 | 8.0916 | 8.2876 |
| (0.083, −0.083, −0.083) | −0.1616 | −0.1110 | 0.0821 | 6.7214 | 8.1244 | 8.3602 |
| (0, 0.5, 0.167) | −0.1627 | −0.1145 | 0.0820 | 7.1390 | 7.4619 | 8.0783 |
| (0, 0.5, 0) | −0.1624 | −0.1145 | 0.0819 | 7.1811 | 7.3580 | 8.2807 |
| (0.083, −0.083, −0.167) | −0.1618 | −0.1112 | 0.0819 | 6.7782 | 8.0617 | 8.2152 |
| (0.083, 0.167, −0.25) | −0.1626 | −0.1116 | 0.0818 | 6.8033 | 7.9756 | 8.3090 |
| (0.083, 0.167, −0.167) | −0.1623 | −0.1115 | 0.0818 | 6.7606 | 8.0169 | 8.4453 |
| (0.083, 0.167, −0.083) | −0.1621 | −0.1115 | 0.0817 | 6.7496 | 8.0255 | 8.4789 |
| (0.083, −0.167, 0.083) | −0.1617 | −0.1117 | 0.0817 | 6.7359 | 8.0506 | 8.4944 |
| (0.083, −0.167, 0.167) | −0.1620 | −0.1117 | 0.0817 | 6.7604 | 8.0255 | 8.4042 |
| (0.083, 0.167, 0) | −0.1621 | −0.1116 | 0.0815 | 6.7709 | 8.0012 | 8.3803 |
| (0.083, −0.167, 0) | −0.1615 | −0.1117 | 0.0815 | 6.7438 | 8.0425 | 8.4385 |
| (0.083, −0.167, −0.083) | −0.1615 | −0.1119 | 0.0814 | 6.7838 | 8.0077 | 8.2862 |
| (0.083, 0.25, −0.25) | −0.1628 | −0.1124 | 0.0810 | 6.8522 | 7.8730 | 8.3506 |
| (0.083, 0.25, −0.083) | −0.1623 | −0.1125 | 0.0809 | 6.8298 | 7.8810 | 8.4176 |
| (0.083, −0.25, 0.167) | −0.1620 | −0.1127 | 0.0809 | 6.8119 | 7.9215 | 8.4191 |
| (0.083, −0.25, 0) | −0.1614 | −0.1129 | 0.0807 | 6.8259 | 7.8906 | 8.3873 |
| (0.167, 0, 0) | −0.1605 | −0.1124 | 0.0752 | 6.7696 | 8.2032 | 8.4750 |
| (0.167, 0, −0.167) | −0.1605 | −0.1124 | 0.0752 | 6.8069 | 8.1586 | 8.3828 |
| (0.167, 0, 0.167) | −0.1609 | −0.1127 | 0.0750 | 6.8575 | 8.0893 | 8.2772 |
| (0.167, 0, −0.333) | −0.1607 | −0.1126 | 0.0750 | 6.9581 | 7.9093 | 8.2295 |
| (0.167, 0, 0.333) | −0.1612 | −0.1131 | 0.0749 | 7.0380 | 7.7857 | 8.1914 |
| (0.167, 0, 0.5) | −0.1610 | −0.1130 | 0.0749 | 7.1280 | 7.6563 | 8.1806 |
| (0.167, 0.167, −0.333) | −0.1614 | −0.1129 | 0.0745 | 6.9414 | 7.9589 | 8.2246 |
| (0.167, 0.167, −0.167) | −0.1614 | −0.1129 | 0.0745 | 6.8433 | 8.0485 | 8.4739 |
| (0.167, −0.167, 0.167) | −0.1607 | −0.1133 | 0.0744 | 6.8429 | 8.0639 | 8.4127 |
| (0.167, 0.167, 0) | −0.1611 | −0.1133 | 0.0743 | 6.8658 | 8.0200 | 8.3812 |
| (0.167, 0.167, 0.5) | −0.1613 | −0.1135 | 0.0743 | 7.1191 | 7.7835 | 7.9861 |
| (0.167, −0.167, 0) | −0.1600 | −0.1134 | 0.0743 | 6.8140 | 8.0955 | 8.4829 |
| (0.167, −0.167, 0.333) | −0.1615 | −0.1135 | 0.0742 | 6.9849 | 7.9119 | 8.1447 |
| (0.167, −0.167, −0.167) | −0.1599 | −0.1136 | 0.0742 | 6.9077 | 8.0215 | 8.1992 |
| (0.167, 0.167, 0.167) | −0.1610 | −0.1138 | 0.0741 | 7.0011 | 7.9191 | 8.0708 |
| (0.167, 0.167, 0.333) | −0.1611 | −0.1140 | 0.0741 | 7.1720 | 7.7292 | 7.9361 |
| (0.167, −0.167, 0.5) | −0.1614 | −0.1136 | 0.0740 | 7.1558 | 7.6958 | 8.0238 |
| (0.167, −0.167, −0.333) | −0.1606 | −0.1137 | 0.0740 | 7.0867 | 7.7972 | 8.0254 |
| (0.167, 0.333, 0.5) | −0.1620 | −0.1145 | 0.0731 | 7.1804 | 7.6428 | 8.1063 |
| (0.167, 0.333, −0.333) | −0.1622 | −0.1142 | 0.0730 | 7.0497 | 7.7541 | 8.3049 |
| (0.167, 0.333, 0.333) | −0.1612 | −0.1153 | 0.0728 | 7.2998 | 7.5979 | 7.8917 |
| (0.167, 0.333, −0.167) | −0.1618 | −0.1146 | 0.0728 | 7.0123 | 7.7835 | 8.3393 |
| (0.167, −0.333, 0.167) | −0.1605 | −0.1150 | 0.0728 | 6.9630 | 7.8530 | 8.3845 |
| (0.167, −0.333, 0.333) | −0.1616 | −0.1148 | 0.0728 | 7.0475 | 7.7696 | 8.2614 |
| (0.167, −0.333, 0.5) | −0.1620 | −0.1148 | 0.0727 | 7.2062 | 7.6766 | 7.9668 |
| (0.167, 0.333, 0) | −0.1610 | −0.1151 | 0.0726 | 7.0848 | 7.6726 | 8.3288 |
| (0.167, 0.333, 0.167) | −0.1607 | −0.1156 | 0.0726 | 7.2314 | 7.5875 | 8.0369 |
| (0.167, −0.333, 0) | −0.1599 | −0.1154 | 0.0726 | 6.9919 | 7.7934 | 8.4001 |
| (0.167, −0.333, −0.333) | −0.1614 | −0.1150 | 0.0725 | 7.2676 | 7.6506 | 7.8676 |
| (0.167, −0.333, −0.167) | −0.1603 | −0.1154 | 0.0724 | 7.1232 | 7.6873 | 8.1258 |
| (0.167, 0.5, 0.333) | −0.1615 | −0.1156 | 0.0723 | 7.2139 | 7.5747 | 8.1661 |
| (0.167, 0.5, 0.5) | −0.1623 | −0.1151 | 0.0722 | 7.2697 | 7.5003 | 8.2138 |
| (0.167, 0.5, −0.333) | −0.1622 | −0.1153 | 0.0720 | 7.2527 | 7.5644 | 8.0617 |
| (0.167, 0.5, 0.167) | −0.1605 | −0.1162 | 0.0719 | 7.1932 | 7.5890 | 8.1531 |
| (0.167, 0.5, −0.167) | −0.1612 | −0.1158 | 0.0718 | 7.2612 | 7.4966 | 8.1763 |
| (0.167, 0.5, 0) | −0.1605 | −0.1162 | 0.0717 | 7.2475 | 7.4695 | 8.3368 |
| (0.333, 0, −0.333) | −0.1565 | −0.1179 | 0.0566 | 7.1962 | 8.1180 | 8.3642 |
| (0.333, 0, −0.167) | −0.1573 | −0.1176 | 0.0566 | 7.0852 | 8.2504 | 8.3641 |
| (0.333, 0, 0.5) | −0.1564 | −0.1183 | 0.0565 | 7.3374 | 7.9348 | 8.3229 |
| (0.333, 0, 0) | −0.1579 | −0.1179 | 0.0564 | 7.0733 | 8.2437 | 8.3252 |
| (0.333, 0, 0.333) | −0.1570 | −0.1185 | 0.0564 | 7.3099 | 7.9826 | 8.2974 |
| (0.333, 0, 0.167) | −0.1578 | −0.1182 | 0.0563 | 7.1641 | 8.1702 | 8.2853 |
| (0.333, 0.167, −0.333) | −0.1584 | −0.1174 | 0.0558 | 7.2026 | 8.1029 | 8.3367 |
| (0.333, 0.167, 0.5) | −0.1574 | −0.1180 | 0.0557 | 7.3381 | 7.9987 | 8.2009 |
| (0.333, 0.167, −0.167) | −0.1588 | −0.1176 | 0.0557 | 7.1380 | 8.1555 | 8.3229 |
| (0.333, 0.167, 0) | −0.1583 | −0.1184 | 0.0555 | 7.1746 | 8.1190 | 8.2750 |
| (0.333, 0.167, 0.333) | −0.1567 | −0.1189 | 0.0555 | 7.4067 | 7.9609 | 8.1137 |
| (0.333, −0.167, 0) | −0.1571 | −0.1185 | 0.0555 | 7.0929 | 8.2085 | 8.3756 |
| (0.333, −0.167, 0.167) | −0.1581 | −0.1182 | 0.0554 | 7.1370 | 8.1666 | 8.3376 |
| (0.333, −0.167, 0.333) | −0.1582 | −0.1182 | 0.0554 | 7.2667 | 8.0497 | 8.3014 |
| (0.333, −0.167, 0.5) | −0.1572 | −0.1185 | 0.0554 | 7.3778 | 7.9303 | 8.2280 |
| (0.333, −0.167, −0.333) | −0.1561 | −0.1187 | 0.0554 | 7.2924 | 8.0396 | 8.2377 |
| (0.333, −0.167, −0.167) | −0.1561 | −0.1188 | 0.0554 | 7.1536 | 8.1738 | 8.3546 |
| (0.333, 0.167, 0.167) | −0.1573 | −0.1191 | 0.0553 | 7.2952 | 8.0532 | 8.1918 |
| (0.333, 0.333, 0.5) | −0.1591 | −0.1179 | 0.0540 | 7.4097 | 7.8363 | 8.3063 |
| (0.333, 0.333, −0.333) | −0.1599 | −0.1177 | 0.0539 | 7.3172 | 7.9213 | 8.3641 |
| (0.333, 0.333, 0.333) | −0.1577 | −0.1189 | 0.0538 | 7.5006 | 7.7934 | 8.1714 |
| (0.333, 0.333, −0.167) | −0.1592 | −0.1185 | 0.0537 | 7.3019 | 7.9192 | 8.3569 |
| (0.333, −0.333, 0.333) | −0.1591 | −0.1183 | 0.0537 | 7.3131 | 7.9438 | 8.3562 |
| (0.333, 0.333, 0.167) | −0.1570 | −0.1199 | 0.0536 | 7.4750 | 7.7843 | 8.2313 |
| (0.333, −0.333, 0.167) | −0.1579 | −0.1190 | 0.0536 | 7.2258 | 8.0092 | 8.4283 |
| (0.333, −0.333, 0.5) | −0.1591 | −0.1184 | 0.0536 | 7.4393 | 7.8817 | 8.1747 |
| (0.333, 0.333, 0) | −0.1578 | −0.1196 | 0.0535 | 7.3710 | 7.8317 | 8.3430 |
| (0.333, −0.333, 0) | −0.1565 | −0.1197 | 0.0535 | 7.2311 | 7.9892 | 8.4658 |
| (0.333, −0.333, −0.333) | −0.1576 | −0.1191 | 0.0535 | 7.4493 | 7.8792 | 8.1386 |
| (0.333, −0.333, −0.167) | −0.1564 | −0.1198 | 0.0535 | 7.3267 | 7.9187 | 8.3390 |
| (0.333, 0.5, 0.5) | −0.1600 | −0.1181 | 0.0530 | 7.4955 | 7.7282 | 8.3424 |
| (0.333, 0.5, 0.333) | −0.1588 | −0.1187 | 0.0529 | 7.4428 | 7.7730 | 8.3652 |
| (0.333, 0.5, −0.333) | −0.1595 | −0.1185 | 0.0528 | 7.4926 | 7.7597 | 8.2652 |
| (0.333, 0.5, 0.167) | −0.1574 | −0.1198 | 0.0527 | 7.4103 | 7.8027 | 8.3688 |
| (0.333, 0.5, −0.167) | −0.1580 | −0.1196 | 0.0526 | 7.4875 | 7.7092 | 8.3733 |
| (0.333, 0.5, 0) | −0.1569 | −0.1203 | 0.0525 | 7.4441 | 7.7283 | 8.4523 |
| (0.5, 0, 0.5) | −0.1543 | −0.1214 | 0.0480 | 7.5094 | 8.0768 | 8.3171 |
| (0.5, 0, 0.333) | −0.1549 | −0.1213 | 0.0479 | 7.4539 | 8.1088 | 8.2701 |
| (0.5, 0, 0.167) | −0.1563 | −0.1211 | 0.0477 | 7.3730 | 8.0077 | 8.3357 |
| (0.5, 0, 0) | −0.1569 | −0.1210 | 0.0476 | 7.3411 | 7.9514 | 8.3667 |
| (0.5, 0.167, 0.5) | −0.1555 | −0.1210 | 0.0469 | 7.5328 | 8.1004 | 8.2635 |
| (0.5, 0.167, 0.333) | −0.1545 | −0.1217 | 0.0468 | 7.5195 | 8.1126 | 8.2596 |
| (0.5, 0.167, −0.333) | −0.1570 | −0.1205 | 0.0468 | 7.4569 | 8.1091 | 8.2155 |
| (0.5, 0.167, 0.167) | −0.1550 | −0.1219 | 0.0467 | 7.4373 | 8.0998 | 8.2460 |
| (0.5, 0.167, −0.167) | −0.1575 | −0.1206 | 0.0467 | 7.3924 | 8.0143 | 8.2643 |
| (0.5, 0.167, 0) | −0.1565 | −0.1213 | 0.0466 | 7.3842 | 8.0134 | 8.2696 |
| (0.5, 0.333, 0.5) | −0.1579 | −0.1202 | 0.0449 | 7.6009 | 8.0090 | 8.2971 |
| (0.5, 0.333, 0.333) | −0.1562 | −0.1213 | 0.0448 | 7.6228 | 7.9878 | 8.2965 |
| (0.5, 0.333, −0.333) | −0.1587 | −0.1201 | 0.0448 | 7.5322 | 8.0551 | 8.2016 |
| (0.5, 0.333, 0.167) | −0.1550 | −0.1222 | 0.0447 | 7.5661 | 7.9914 | 8.3087 |
| (0.5, 0.333, 0) | −0.1558 | −0.1221 | 0.0446 | 7.5046 | 8.0249 | 8.2196 |
| (0.5, 0.333, −0.167) | −0.1576 | −0.1210 | 0.0446 | 7.4910 | 8.0606 | 8.1679 |
| (0.5, 0.5, 0.333) | −0.1583 | −0.1205 | 0.0438 | 7.6435 | 7.9219 | 8.3533 |
| (0.5, 0.5, 0.5) | −0.1591 | −0.1199 | 0.0438 | 7.6622 | 7.9076 | 8.3791 |
| (0.5, 0.5, 0.167) | −0.1564 | −0.1218 | 0.0437 | 7.6226 | 7.9027 | 8.3647 |
| (0.5, 0.5, 0) | −0.1555 | −0.1224 | 0.0436 | 7.6186 | 7.8755 | 8.4009 |

BoltzTraP2 returned 0.0852 eV for the valence band's top and 6.6556 eV for the conduction band's bottom. Their difference is a gap of 6.570 eV, against 6.434 eV in the run that relaxed the cell, which had rVV10 and other settings. A semilocal gap is too narrow, and a hybrid functional widens it by mixing in exact exchange. In separate runs in our DFT code, the dielectric-dependent hybrid of r²SCAN made this state's gap 5.187 eV wider than r²SCAN did, so for transport the two sides were moved that much further apart. That matters only for carriers that heat excites across it, and leaves the masses as they are.

A series can swing between its points, so 28 further k-points beside the edges were calculated and kept out of the fit:

| k | V1 calculated | V1 fitted | C1 calculated | C1 fitted |
| --- | --- | --- | --- | --- |
| (0.005, −0.012, −0.007) | 0.0852 | 0.0852 | 6.6563 | 6.6563 |
| (−0.026, −0.009, 0.019) | 0.0849 | 0.0849 | 6.6589 | 6.6588 |
| (−0.016, 0.032, −0.047) | 0.0851 | 0.0850 | 6.6616 | 6.6616 |
| (−0.068, 0.059, 0.038) | 0.0832 | 0.0832 | 6.6862 | 6.6860 |
| (0.005, −0.012, 0.159) | 0.0850 | 0.0850 | 6.7134 | 6.7134 |
| (−0.026, −0.009, 0.185) | 0.0847 | 0.0847 | 6.7323 | 6.7322 |
| (−0.016, 0.032, 0.12) | 0.0849 | 0.0849 | 6.7000 | 6.6999 |
| (−0.068, 0.059, 0.205) | 0.0829 | 0.0828 | 6.7905 | 6.7905 |
| (0.005, −0.012, 0.326) | 0.0846 | 0.0846 | 6.8853 | 6.8851 |
| (−0.026, −0.009, 0.352) | 0.0844 | 0.0843 | 6.9143 | 6.9153 |
| (−0.016, 0.032, 0.286) | 0.0845 | 0.0845 | 6.8585 | 6.8584 |
| (−0.068, 0.059, 0.371) | 0.0827 | 0.0826 | 6.9850 | 6.9880 |
| (0.005, −0.012, 0.493) | 0.0845 | 0.0845 | 7.0500 | 7.0499 |
| (−0.026, −0.009, −0.481) | 0.0842 | 0.0842 | 7.0525 | 7.0514 |
| (−0.016, 0.032, 0.453) | 0.0844 | 0.0844 | 7.0430 | 7.0426 |
| (−0.068, 0.059, −0.462) | 0.0826 | 0.0827 | 7.0490 | 7.0479 |
| (0.005, 0.155, −0.007) | 0.0844 | 0.0843 | 6.7176 | 6.7174 |
| (−0.026, 0.158, 0.019) | 0.0840 | 0.0840 | 6.7275 | 6.7274 |
| (−0.016, 0.199, −0.047) | 0.0839 | 0.0839 | 6.7423 | 6.7426 |
| (−0.068, 0.226, 0.038) | 0.0818 | 0.0818 | 6.8118 | 6.8117 |
| (0.005, 0.155, −0.174) | 0.0846 | 0.0846 | 6.7300 | 6.7299 |
| (−0.026, 0.158, −0.148) | 0.0842 | 0.0843 | 6.7234 | 6.7232 |
| (−0.016, 0.199, −0.214) | 0.0841 | 0.0841 | 6.7728 | 6.7731 |
| (−0.068, 0.226, −0.129) | 0.0821 | 0.0820 | 6.7754 | 6.7754 |
| (0.171, −0.012, −0.007) | 0.0747 | 0.0747 | 6.7736 | 6.7735 |
| (0.14, −0.009, 0.019) | 0.0779 | 0.0778 | 6.7392 | 6.7397 |
| (0.15, 0.032, −0.047) | 0.0769 | 0.0769 | 6.7513 | 6.7519 |
| (0.099, 0.059, 0.038) | 0.0813 | 0.0813 | 6.7230 | 6.7233 |

Over all the bands, weighted by how near each level is to its edge, the root mean square miss is 0.2 meV. The series doesn't overshoot the calculated edges.

### Valleys and band edges

A valley is a minimum of a band's distance from the gap. Minima with a barrier of under 15 meV between them count as one valley, which is placed at a point of symmetry if it holds one, and its depth is that of its lowest point. These lie within 0.3 eV of their edge. Copies are those that symmetry makes, less any that are joined in that way, and more copies or bands hold more carriers at the same energy.

| Carriers | k | Depth (eV) | Copies | Bands |
| --- | --- | --- | --- | --- |
| holes | (0, 0, 0) | 0.000 | 1 | 1 |
| holes | (0, 0, 0) | 0.195 | 1 | 1 |
| holes | (0.5, 0, 0.5) | 0.239 | 1 | 1 |
| electrons | (0, 0, 0) | 0.000 | 1 | 1 |

The highest valence band is 0.04 eV wide among the calculated points, and the lowest conduction band 1.01 eV.

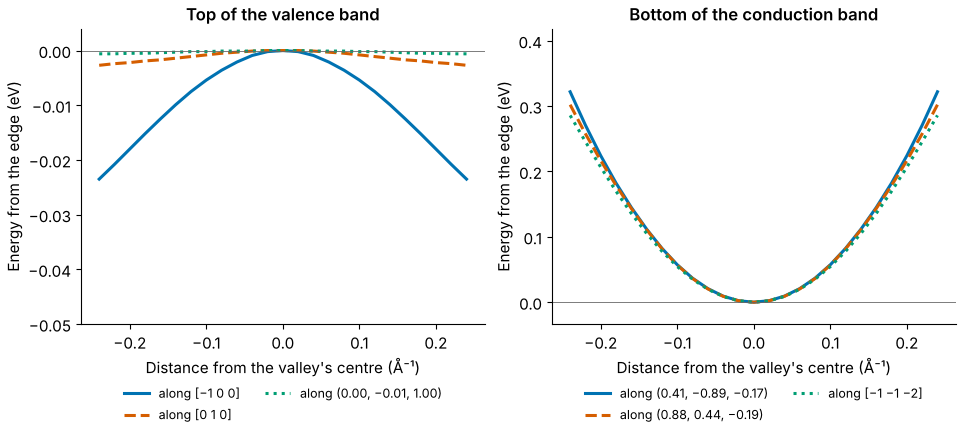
The interpolated bands of K3Na7Li8Si6O3F36 (F3) near each edge, in r²SCAN, along the three principal axes of that side's conductivity. Thick lines are the band at the edge, and thin ones any of the next three that come into view. The two panels have their own scales.

The band at the holes' edge, in eV from that edge, through k = (0, 0, 0):

| Distance (Å⁻¹) | Along [−1 0 0] | Along [0 1 0] | Along (0.00, −0.01, 1.00) |
| --- | --- | --- | --- |
| −0.24 | −0.0235 | −0.0027 | −0.0006 |
| −0.22 | −0.0208 | −0.0024 | −0.0006 |
| −0.20 | −0.0180 | −0.0022 | −0.0005 |
| −0.18 | −0.0152 | −0.0019 | −0.0005 |
| −0.16 | −0.0125 | −0.0017 | −0.0004 |
| −0.14 | −0.0099 | −0.0014 | −0.0003 |
| −0.12 | −0.0075 | −0.0011 | −0.0002 |
| −0.10 | −0.0054 | −0.0008 | −0.0002 |
| −0.08 | −0.0036 | −0.0005 | −0.0001 |
| −0.06 | −0.0021 | −0.0003 | −0.0001 |
| −0.04 | −0.0009 | −0.0001 | −0.0001 |
| −0.02 | −0.0002 | 0.0000 | 0.0000 |
| 0.00 | 0.0000 | 0.0000 | 0.0000 |
| 0.02 | −0.0002 | 0.0000 | 0.0000 |
| 0.04 | −0.0009 | −0.0001 | −0.0001 |
| 0.06 | −0.0021 | −0.0003 | −0.0001 |
| 0.08 | −0.0036 | −0.0005 | −0.0001 |
| 0.10 | −0.0054 | −0.0008 | −0.0002 |
| 0.12 | −0.0075 | −0.0011 | −0.0002 |
| 0.14 | −0.0099 | −0.0014 | −0.0003 |
| 0.16 | −0.0125 | −0.0017 | −0.0004 |
| 0.18 | −0.0152 | −0.0019 | −0.0005 |
| 0.20 | −0.0180 | −0.0022 | −0.0005 |
| 0.22 | −0.0208 | −0.0024 | −0.0006 |
| 0.24 | −0.0235 | −0.0027 | −0.0006 |

Its rise is its mean move away from the gap at ±0.04 Å⁻¹, and a parabola has m/mₑ = 3.81 eV Å² × k² over that rise. These masses are the fitted series' at this one point, and the next section's average over all the warm carriers.

| Along | Rise (meV) | Mass (mₑ) |
| --- | --- | --- |
| [−1 0 0] | 0.90 | 6.8 |
| [0 1 0] | 0.10 | flat |
| (0.00, −0.01, 1.00) | 0.10 | flat |

The band at the electrons' edge, in eV from that edge, through k = (0, 0, 0):

| Distance (Å⁻¹) | Along (0.41, −0.89, −0.17) | Along (0.88, 0.44, −0.19) | Along [−1 −1 −2] |
| --- | --- | --- | --- |
| −0.24 | 0.3219 | 0.3021 | 0.2858 |
| −0.22 | 0.2708 | 0.2576 | 0.2456 |
| −0.20 | 0.2241 | 0.2166 | 0.2065 |
| −0.18 | 0.1822 | 0.1786 | 0.1697 |
| −0.16 | 0.1449 | 0.1433 | 0.1358 |
| −0.14 | 0.1117 | 0.1108 | 0.1051 |
| −0.12 | 0.0824 | 0.0818 | 0.0779 |
| −0.10 | 0.0573 | 0.0568 | 0.0545 |
| −0.08 | 0.0367 | 0.0362 | 0.0351 |
| −0.06 | 0.0208 | 0.0203 | 0.0198 |
| −0.04 | 0.0093 | 0.0090 | 0.0088 |
| −0.02 | 0.0023 | 0.0022 | 0.0022 |
| 0.00 | 0.0000 | 0.0000 | 0.0000 |
| 0.02 | 0.0023 | 0.0022 | 0.0022 |
| 0.04 | 0.0093 | 0.0090 | 0.0088 |
| 0.06 | 0.0208 | 0.0203 | 0.0198 |
| 0.08 | 0.0367 | 0.0362 | 0.0351 |
| 0.10 | 0.0573 | 0.0568 | 0.0545 |
| 0.12 | 0.0824 | 0.0818 | 0.0779 |
| 0.14 | 0.1117 | 0.1108 | 0.1051 |
| 0.16 | 0.1449 | 0.1433 | 0.1358 |
| 0.18 | 0.1822 | 0.1786 | 0.1697 |
| 0.20 | 0.2241 | 0.2166 | 0.2065 |
| 0.22 | 0.2708 | 0.2576 | 0.2456 |
| 0.24 | 0.3219 | 0.3021 | 0.2858 |

Its rises and masses are found in the same way.

| Along | Rise (meV) | Mass (mₑ) |
| --- | --- | --- |
| (0.41, −0.89, −0.17) | 9.30 | 0.66 |
| (0.88, 0.44, −0.19) | 9.00 | 0.68 |
| [−1 −1 −2] | 8.80 | 0.69 |

### Effective masses

The mass that counts for conduction averages over every valley and band that the carriers occupy. With one time τ between collisions, σ = ne²τ/m, so the calculated σ/τ and n give the tensor 1/m without any knowledge of τ.

For holes at 300 K, BoltzTraP2 returned these densities and conductivities, with σ/τ in 10¹⁶ S/(m s):

| Fermi level into the band (eV) | Holes per cm³ | xx | xy | xz | yy | yz | zz |
| --- | --- | --- | --- | --- | --- | --- | --- |
| −0.300 | 1.26×10¹⁶ | 0.0017 | 0.0000 | 0.0000 | 0.0000 | 0.0000 | 0.0000 |
| −0.280 | 2.74×10¹⁶ | 0.0037 | 0.0000 | 0.0000 | 0.0001 | 0.0000 | 0.0000 |
| −0.260 | 5.94×10¹⁶ | 0.0080 | 0.0000 | 0.0000 | 0.0001 | 0.0000 | 0.0000 |
| −0.240 | 1.29×10¹⁷ | 0.0174 | 0.0000 | 0.0000 | 0.0002 | 0.0000 | 0.0000 |
| −0.220 | 2.79×10¹⁷ | 0.0377 | 0.0000 | 0.0000 | 0.0005 | 0.0000 | 0.0000 |
| −0.200 | 6.05×10¹⁷ | 0.0817 | −0.0001 | 0.0000 | 0.0012 | 0.0000 | 0.0000 |
| −0.180 | 1.31×10¹⁸ | 0.1770 | −0.0002 | 0.0000 | 0.0025 | 0.0000 | 0.0001 |
| −0.160 | 2.84×10¹⁸ | 0.3832 | −0.0004 | −0.0001 | 0.0055 | 0.0001 | 0.0001 |
| −0.140 | 6.15×10¹⁸ | 0.8285 | −0.0009 | −0.0002 | 0.0118 | 0.0001 | 0.0003 |
| −0.120 | 1.33×10¹⁹ | 1.7856 | −0.0018 | −0.0004 | 0.0255 | 0.0003 | 0.0006 |
| −0.100 | 2.86×10¹⁹ | 3.8235 | −0.0039 | −0.0008 | 0.0546 | 0.0006 | 0.0012 |
| −0.080 | 6.10×10¹⁹ | 8.0738 | −0.0083 | −0.0018 | 0.1152 | 0.0012 | 0.0026 |

Between those rows, the 1.0×10¹⁷ holes per cm³ of a net doping of 10¹⁷ have this σ/τ, in the same unit:

```
    0.013505    -0.000014    -0.000003
   -0.000014     0.000193     0.000002
   -0.000003     0.000002     0.000004
```

Dividing by ne²/mₑ = 0.2818, also in that unit, gives 1/m in 1/mₑ:

```
    0.04793    -0.00005    -0.00001
   -0.00005     0.00068     0.00001
   -0.00001     0.00001     0.00002
```

Its principal masses are 21 along [1 0 0], over 30 along [0 1 0] and over 30 along (0.00, −0.01, 1.00). The conductivity mass of grains side by side is their harmonic mean, 61.7 mₑ, which says only that the band is flat and its carriers are localised. The Fermi level lies 0.247 eV from the edge, inside the gap, where one parabolic band of free electrons would hold 1.81×10¹⁵ per cm³. The density-of-states mass is therefore (1.00×10¹⁷/1.81×10¹⁵)^(2/3) = 14.5 mₑ.

With four different tenths of the k-points left out of the fit, though never the two at the edges, the conductivity mass is 61.70, 61.70, 61.71 and 61.69. Its largest change, 0.017 mₑ, is taken as the error from the sampling.

For electrons at 300 K, BoltzTraP2 returned these densities and conductivities, with σ/τ in 10¹⁶ S/(m s):

| Fermi level into the band (eV) | Electrons per cm³ | xx | xy | xz | yy | yz | zz |
| --- | --- | --- | --- | --- | --- | --- | --- |
| −0.180 | 1.33×10¹⁶ | 0.0551 | −0.0003 | −0.0006 | 0.0558 | 0.0003 | 0.0529 |
| −0.160 | 2.89×10¹⁶ | 0.1193 | −0.0006 | −0.0014 | 0.1208 | 0.0006 | 0.1146 |
| −0.140 | 6.25×10¹⁶ | 0.2585 | −0.0014 | −0.0029 | 0.2617 | 0.0013 | 0.2482 |
| −0.120 | 1.35×10¹⁷ | 0.5592 | −0.0029 | −0.0063 | 0.5663 | 0.0029 | 0.5371 |
| −0.100 | 2.92×10¹⁷ | 1.2075 | −0.0064 | −0.0137 | 1.2226 | 0.0062 | 1.1596 |
| −0.080 | 6.28×10¹⁷ | 2.5954 | −0.0137 | −0.0294 | 2.6279 | 0.0132 | 2.4922 |
| −0.060 | 1.34×10¹⁸ | 5.5266 | −0.0290 | −0.0626 | 5.5956 | 0.0282 | 5.3059 |
| −0.040 | 2.80×10¹⁸ | 11.5503 | −0.0604 | −0.1309 | 11.6936 | 0.0589 | 11.0847 |
| −0.020 | 5.65×10¹⁸ | 23.3184 | −0.1208 | −0.2642 | 23.6069 | 0.1190 | 22.3630 |
| 0.000 | 1.08×10¹⁹ | 44.5028 | −0.2265 | −0.5039 | 45.0594 | 0.2272 | 42.6342 |
| +0.020 | 1.91×10¹⁹ | 78.6811 | −0.3888 | −0.8915 | 79.7176 | 0.4020 | 75.2814 |
| +0.040 | 3.12×10¹⁹ | 127.7160 | −0.6056 | −1.4566 | 129.6000 | 0.6518 | 122.0690 |
| +0.060 | 4.71×10¹⁹ | 191.2550 | −0.8698 | −2.2182 | 194.5650 | 0.9698 | 182.7290 |
| +0.080 | 6.66×10¹⁹ | 267.6280 | −1.1865 | −3.1877 | 273.1490 | 1.3394 | 255.8200 |
| +0.100 | 8.94×10¹⁹ | 354.9400 | −1.5736 | −4.3680 | 363.6760 | 1.7415 | 339.7110 |

Between those rows, the 1.0×10¹⁷ electrons per cm³ of a net doping of 10¹⁷ have this σ/τ, in the same unit:

```
    0.4133    -0.0022    -0.0047
   -0.0022     0.4185     0.0021
   -0.0047     0.0021     0.3970
```

Dividing by ne²/mₑ = 0.2818, also in that unit, gives 1/m in 1/mₑ:

```
    1.467    -0.008    -0.017
   -0.008     1.485     0.007
   -0.017     0.007     1.409
```

Its principal masses are 0.67 along (−0.41, 0.89, 0.17), 0.68 along (0.88, 0.44, −0.19) and 0.71 along [1 1 2]. The conductivity mass of grains side by side is their harmonic mean, 0.688 mₑ. The Fermi level lies 0.128 eV from the edge, inside the gap, where one parabolic band of free electrons would hold 1.78×10¹⁷ per cm³. The density-of-states mass is therefore (1.00×10¹⁷/1.78×10¹⁷)^(2/3) = 0.680 mₑ.

With four different tenths of the k-points left out of the fit, though never the two at the edges, the conductivity mass is 0.6878, 0.6897, 0.6879 and 0.6876. Its largest change, 0.0018 mₑ, is taken as the error from the sampling. BoltzTraP2's four fits and sums, for both carriers, took 9 s on 4 CPUs (AMD EPYC).

Hotter carriers reach further from the edge, where a band is no longer a parabola and other valleys begin:

| Carriers | T (K) | Lightest | Middle | Heaviest | Conductivity mass | Density-of-states mass |
| --- | --- | --- | --- | --- | --- | --- |
| holes | 300 | 20.9 | over 30 | over 30 | over 30 | 14.5 |
| holes | 600 | over 30 | over 30 | over 30 | over 30 | 9.16 |
| holes | 900 | over 30 | over 30 | over 30 | over 30 | 7.13 |
| electrons | 300 | 0.671 | 0.682 | 0.712 | 0.688 | 0.680 |
| electrons | 600 | 0.690 | 0.709 | 0.749 | 0.715 | 0.691 |
| electrons | 900 | 0.715 | 0.741 | 0.811 | 0.753 | 0.705 |

### The undoped crystal

A band holds carriers as N = 2(m kT/2πħ²)^(3/2) levels at its edge would, with m the density-of-states mass above. Heat then excites nᵢ = √(N_c N_v) exp(−E_g/2kT) of each kind. The gap is 6.570 + 5.187 = 11.757 eV, with the correction from the dielectric-dependent hybrid of r²SCAN, and is kept at its value for atoms at rest. Hybrids differ in how much exact exchange they mix in, and so in the gap. In the calculation of this polymorph's optics, HSE06 widens it by 7.775 − 6.434 = 1.341 eV. That would multiply nᵢ at 300 K by exp((5.187 − 1.341) eV/2kT), which is about 2.0×10³², and shows how uncertain nᵢ is.

| T (K) | N_c (per cm³) | N_v (per cm³) | E_g/2kT | nᵢ (per cm³) | Fermi level above the valence top (eV) |
| --- | --- | --- | --- | --- | --- |
| 300 | 1.41×10¹⁹ | 1.39×10²¹ | 227.40 | 2.44×10⁻⁷⁹ | 5.938 |
| 600 | 4.08×10¹⁹ | 1.97×10²¹ | 113.70 | 1.18×10⁻²⁹ | 5.979 |
| 900 | 7.72×10¹⁹ | 2.48×10²¹ | 75.80 | 5.27×10⁻¹³ | 6.013 |

### The Hall effect

With one kind of carrier alone, a Hall measurement gives n/r in place of the carriers' density n. With one time between collisions, the factor r is 1 for a single parabolic band, and departs from it where bands are warped or where light and heavy carriers conduct together. The sums were taken on a mesh of 75×55×55. For each carrier, S is the sum of v²(−∂f/∂E) along an axis, in 1/mₑ, and A is that of the slopes times the band's curvature in the plane of two axes, in 1/mₑ². For a field along axis 3, r₃ = A₁₂/(S₁S₂), and likewise for the others. None is given where the carriers would have to move along an axis with a mass over 3, since they would hop. A time that changes with energy would raise r. The fit and these sums took 5 s on 16 CPUs (AMD EPYC).

For electrons, axes 1, 2 and 3 lie along (0.41, −0.90, −0.16), (0.88, 0.43, −0.19) and [−1 −1 −2].

| T (K) | Per cm³ | S₁ | S₂ | S₃ | A₂₃ | A₁₃ | A₁₂ | r₁ | r₂ | r₃ |
| --- | --- | --- | --- | --- | --- | --- | --- | --- | --- | --- |
| 300 | 10¹⁷ | 1.490 | 1.467 | 1.404 | 2.060 | 2.092 | 2.186 | 1.00 | 1.00 | 1.00 |
| 300 | 10¹⁹ | 1.486 | 1.463 | 1.397 | 2.045 | 2.077 | 2.175 | 1.00 | 1.00 | 1.00 |
| 300 | 10²⁰ | 1.438 | 1.406 | 1.337 | 1.881 | 1.923 | 2.022 | 1.00 | 1.00 | 1.00 |
| 600 | 10¹⁷ | 1.448 | 1.412 | 1.336 | 1.892 | 1.939 | 2.046 | 1.00 | 1.00 | 1.00 |
| 600 | 10¹⁹ | 1.444 | 1.407 | 1.330 | 1.878 | 1.926 | 2.035 | 1.00 | 1.00 | 1.00 |
| 600 | 10²⁰ | 1.414 | 1.365 | 1.278 | 1.753 | 1.815 | 1.932 | 1.00 | 1.00 | 1.00 |
| 900 | 10¹⁷ | 1.395 | 1.352 | 1.235 | 1.696 | 1.756 | 1.899 | 1.02 | 1.02 | 1.01 |
| 900 | 10¹⁹ | 1.392 | 1.348 | 1.229 | 1.683 | 1.744 | 1.890 | 1.02 | 1.02 | 1.01 |
| 900 | 10²⁰ | 1.363 | 1.315 | 1.174 | 1.574 | 1.643 | 1.808 | 1.02 | 1.03 | 1.01 |

### Limits

A mass's error bar is its largest change when a tenth of the k-points is left out of the fit. That covers the sampling alone, and not the functional or the model. No Boltzmann mobility is given for holes. The holes' conductivity mass is over 3 electron masses, so they would go only about an atomic spacing between collisions, and band transport doesn't describe them. No Boltzmann mobility is given for electrons. It would need the static permittivity and the elastic constants of this cell from DFT. Whether the crystal can be doped is a question for its defects.

## Thermoelectric transport in K3Na7Li8Si6O3F36 (F3)

The bands are VASP's, in r²SCAN, with a Hubbard U where the polymorph has one.

The values are those of one ordering, F3-1, which stands for 96% of the polymorph at 300 K. The other orderings are left out, and so is the scattering by disorder. The bands, and any rates of scattering, are those of the calculation of the carriers.

### From the bands alone

The Seebeck coefficient S is the mean entropy that a carrier takes with it, over its charge. It depends on how the time between collisions changes with energy, and not on its size, so with few carriers, all of one kind, the bands nearly settle it. Rigid bands are filled to each doping. Two simple models show how much it hangs on the scattering: one time for all carriers, and a rate in proportion to the density of states, as sound waves give. σ/τ is the conductivity for each second of that one time. A mean S is tr(σS)/tr σ, in which each direction counts by its conductivity, so off-diagonal terms can put it outside the three entries shown. The second model's rate can turn the sign of S, which is that model's doing and no prediction. Where heat excites about as many carriers as the doping gives, electrons and holes cancel in S, which then hangs on the gap and on the ratio of their times.

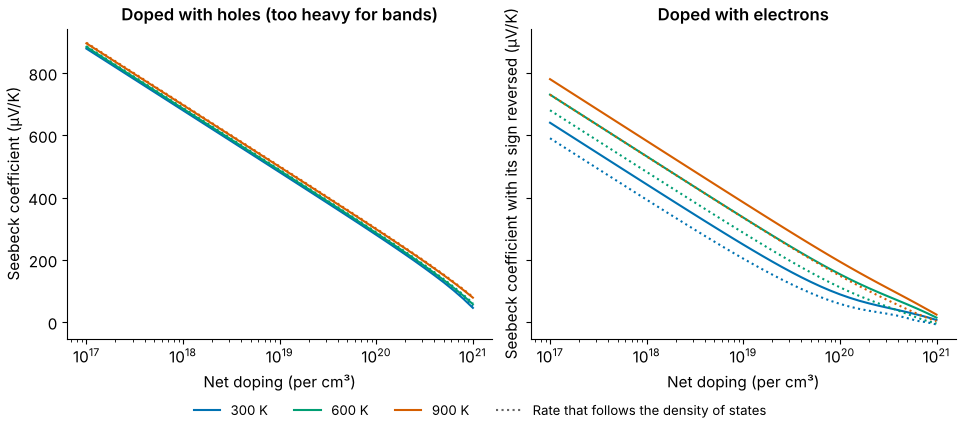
The Seebeck coefficient of K3Na7Li8Si6O3F36 (F3) from its bands alone, for grains side by side. Solid lines give every carrier the same time between collisions, and dotted ones a rate of scattering in proportion to the density of states. Where the carriers are too heavy for bands, the values are only formal.

With holes, which are too heavy for band transport, so that these are formal values, BoltzTraP2's sums give the following, with S in μV/K:

| T (K) | Net doping per cm³ | Fermi level into the band (eV) | S xx | S yy | S zz | Mean S | Mean S in the second model | σ/τ (S/(m s)) |
| --- | --- | --- | --- | --- | --- | --- | --- | --- |
| 300 | 10¹⁷ | −0.247 | +879 | +882 | +859 | +879 | +881 | 4.57×10¹³ |
| 300 | 3×10¹⁷ | −0.218 | +784 | +788 | +765 | +784 | +787 | 1.37×10¹⁴ |
| 300 | 10¹⁸ | −0.187 | +680 | +684 | +661 | +680 | +683 | 4.57×10¹⁴ |
| 300 | 3×10¹⁸ | −0.159 | +585 | +589 | +566 | +585 | +588 | 1.37×10¹⁵ |
| 300 | 10¹⁹ | −0.127 | +481 | +485 | +462 | +481 | +484 | 4.55×10¹⁵ |
| 300 | 3×10¹⁹ | −0.099 | +386 | +390 | +367 | +386 | +389 | 1.36×10¹⁶ |
| 300 | 10²⁰ | −0.067 | +280 | +285 | +262 | +280 | +283 | 4.41×10¹⁶ |
| 300 | 3×10²⁰ | −0.036 | +179 | +185 | +163 | +179 | +182 | 1.23×10¹⁷ |
| 300 | 10²¹ | +0.006 | +45 | +57 | +44 | +46 | +50 | 2.92×10¹⁷ |
| 600 | 10¹⁷ | −0.511 | +884 | +894 | +997 | +884 | +887 | 2.28×10¹³ |
| 600 | 3×10¹⁷ | −0.454 | +789 | +800 | +902 | +789 | +792 | 6.83×10¹³ |
| 600 | 10¹⁸ | −0.392 | +685 | +696 | +799 | +686 | +688 | 2.28×10¹⁴ |
| 600 | 3×10¹⁸ | −0.335 | +591 | +601 | +704 | +591 | +593 | 6.83×10¹⁴ |
| 600 | 10¹⁹ | −0.273 | +487 | +497 | +600 | +487 | +490 | 2.27×10¹⁵ |
| 600 | 3×10¹⁹ | −0.216 | +392 | +402 | +507 | +392 | +394 | 6.76×10¹⁵ |
| 600 | 10²⁰ | −0.152 | +286 | +297 | +406 | +286 | +289 | 2.20×10¹⁶ |
| 600 | 3×10²⁰ | −0.091 | +185 | +197 | +319 | +185 | +188 | 6.10×10¹⁶ |
| 600 | 10²¹ | −0.013 | +57 | +76 | +252 | +57 | +61 | 1.47×10¹⁷ |
| 900 | 10¹⁷ | −0.785 | +895 | +911 | +1055 | +896 | +898 | 1.37×10¹³ |
| 900 | 3×10¹⁷ | −0.700 | +801 | +816 | +961 | +801 | +803 | 4.12×10¹³ |
| 900 | 10¹⁸ | −0.606 | +697 | +713 | +857 | +697 | +699 | 1.37×10¹⁴ |
| 900 | 3×10¹⁸ | −0.521 | +602 | +618 | +762 | +602 | +604 | 4.11×10¹⁴ |
| 900 | 10¹⁹ | −0.427 | +498 | +514 | +658 | +499 | +501 | 1.37×10¹⁵ |
| 900 | 3×10¹⁹ | −0.342 | +403 | +419 | +564 | +403 | +405 | 4.07×10¹⁵ |
| 900 | 10²⁰ | −0.247 | +298 | +314 | +461 | +298 | +300 | 1.32×10¹⁶ |
| 900 | 3×10²⁰ | −0.157 | +198 | +217 | +368 | +199 | +201 | 3.69×10¹⁶ |
| 900 | 10²¹ | −0.047 | +78 | +103 | +268 | +78 | +81 | 9.22×10¹⁶ |

With four different tenths of the k-points left out of the fit, the mean S at 300 K and 10¹⁹ holes per cm³ is +481.5, +481.5, +481.5 and +481.5.

With electrons, BoltzTraP2's sums give the following, with S in μV/K:

| T (K) | Net doping per cm³ | Fermi level into the band (eV) | S xx | S yy | S zz | Mean S | Mean S in the second model | σ/τ (S/(m s)) |
| --- | --- | --- | --- | --- | --- | --- | --- | --- |
| 300 | 10¹⁷ | −0.128 | −641 | −641 | −640 | −641 | −591 | 4.10×10¹⁵ |
| 300 | 3×10¹⁷ | −0.099 | −546 | −547 | −545 | −546 | −496 | 1.23×10¹⁶ |
| 300 | 10¹⁸ | −0.068 | −443 | −443 | −442 | −443 | −393 | 4.09×10¹⁶ |
| 300 | 3×10¹⁸ | −0.038 | −349 | −350 | −348 | −349 | −301 | 1.23×10¹⁷ |
| 300 | 10¹⁹ | −0.002 | −249 | −250 | −248 | −249 | −204 | 4.08×10¹⁷ |
| 300 | 3×10¹⁹ | +0.038 | −164 | −165 | −164 | −164 | −125 | 1.22×10¹⁸ |
| 300 | 10²⁰ | +0.108 | −88 | −90 | −89 | −89 | −58 | 3.93×10¹⁸ |
| 300 | 3×10²⁰ | +0.227 | −47 | −50 | −43 | −47 | −27 | 1.11×10¹⁹ |
| 300 | 10²¹ | +0.466 | −23 | 0 | +14 | −7 | +8 | 2.67×10¹⁹ |
| 600 | 10¹⁷ | −0.311 | −731 | −734 | −728 | −731 | −681 | 3.94×10¹⁵ |
| 600 | 3×10¹⁷ | −0.254 | −636 | −639 | −633 | −636 | −586 | 1.18×10¹⁶ |
| 600 | 10¹⁸ | −0.191 | −533 | −535 | −529 | −533 | −482 | 3.94×10¹⁶ |
| 600 | 3×10¹⁸ | −0.134 | −438 | −441 | −435 | −438 | −388 | 1.18×10¹⁷ |
| 600 | 10¹⁹ | −0.068 | −336 | −339 | −333 | −336 | −287 | 3.93×10¹⁷ |
| 600 | 3×10¹⁹ | −0.003 | −245 | −248 | −241 | −245 | −198 | 1.17×10¹⁸ |
| 600 | 10²⁰ | +0.088 | −155 | −158 | −149 | −154 | −112 | 3.81×10¹⁸ |
| 600 | 3×10²⁰ | +0.216 | −91 | −90 | −74 | −85 | −51 | 1.08×10¹⁹ |
| 600 | 10²¹ | +0.461 | −39 | −4 | +18 | −14 | +4 | 2.50×10¹⁹ |
| 900 | 10¹⁷ | −0.516 | −785 | −784 | −771 | −781 | −731 | 3.74×10¹⁵ |
| 900 | 3×10¹⁷ | −0.430 | −691 | −690 | −676 | −686 | −636 | 1.12×10¹⁶ |
| 900 | 10¹⁸ | −0.337 | −587 | −586 | −573 | −582 | −532 | 3.74×10¹⁶ |
| 900 | 3×10¹⁸ | −0.251 | −493 | −491 | −478 | −488 | −438 | 1.12×10¹⁷ |
| 900 | 10¹⁹ | −0.155 | −390 | −388 | −375 | −385 | −335 | 3.73×10¹⁷ |
| 900 | 3×10¹⁹ | −0.063 | −297 | −296 | −282 | −292 | −244 | 1.11×10¹⁸ |
| 900 | 10²⁰ | +0.053 | −201 | −198 | −182 | −194 | −149 | 3.62×10¹⁸ |
| 900 | 3×10²⁰ | +0.197 | −125 | −114 | −93 | −112 | −73 | 1.01×10¹⁹ |
| 900 | 10²¹ | +0.453 | −49 | −14 | +12 | −24 | −3 | 2.31×10¹⁹ |

With four different tenths of the k-points left out of the fit, the mean S at 300 K and 10¹⁹ electrons per cm³ is −248.8, −249.3, −249.0 and −248.7.

### Limits

The error bar on a Seebeck coefficient from the bands alone is its largest change when a tenth of the k-points is left out of the fit. That covers the sampling alone, and not the functional or the model. No power factor is given for holes. The holes' conductivity mass is over 3 electron masses, so they would go only about an atomic spacing between collisions, and band transport doesn't describe them. No power factor is given for electrons. It would need the static permittivity and the elastic constants of this cell from DFT. The holes are so heavy that they may hop, and the Seebeck coefficient of a band then doesn't apply. The bands are taken as rigid, and as they are at 0 K. Whether the crystal can be doped so far, or survives these temperatures, isn't decided here.
